# Simulated properties of Fe2CN2O, polymorph S57

The nominal charges in Fe2CN2O are Fe +2, C +4, N -3 and O -2. A structure search gave the polymorphs and their orderings their names. “The learned potential” is the interatomic potential of that search. Our DFT code, like VASP, is a plane-wave DFT code. r²SCAN+EpsX is a hybrid whose share of exact exchange is set by the crystal's calculated ε∞. These logs supplement a report on the compound, whose other calculations supply the inputs that aren't derived here.

S57, an ordered state, as relaxed in r²SCAN+rVV10 with no U, in fractional coordinates:
P-1; a 5.379, b 6.228, c 14.441, α 83.7, β 86.3, γ 89.5
Fe 2i 0.354 0.291 0.342
Fe 1h 0.500 0.500 0.500
Fe 2i 0.748 0.389 0.000
Fe 2i 0.141 0.457 0.661
Fe 2i 0.987 0.742 0.516
Fe 2i 0.359 0.803 0.334
Fe 1f 0.500 0.000 0.500
Fe 2i 0.749 0.863 0.000
Fe 2i 0.142 0.968 0.670
C 2i 0.447 0.419 0.828
C 2i 0.056 0.337 0.171
C 2i 0.453 0.914 0.834
C 2i 0.049 0.832 0.164
N 2i 0.065 0.358 0.086
N 2i 0.045 0.313 0.257
N 2i 0.459 0.437 0.742
N 2i 0.436 0.400 0.913
N 2i 0.065 0.851 0.079
N 2i 0.036 0.813 0.250
N 2i 0.467 0.937 0.749
N 2i 0.437 0.891 0.920
O 2i 0.823 0.450 0.582
O 2i 0.675 0.258 0.415
O 2i 0.831 0.986 0.581
O 2i 0.678 0.771 0.423
Fe has 6 N/O at 2.02–2.26 Å; C has 2 N at 1.22–1.23 Å.
By those neighbours, the Fe polyhedra share corners and edges with one another and form sheets; no two C share an anion. All the bonds between cations and anions together form a three-dimensional network.

A calculation below may use another cell or other axes, or relax the structure again.

## Magnetism of Fe2CN2O, polymorph S57

These runs look for the magnetic ground state. They fix a Hubbard U, try several fillings of the open shells, and go on to compare spin orders where there are any to compare.

Starting structure, polymorph S57 (state S21), from a relaxation in r²SCAN+rVV10 that didn't meet its tolerances
atoms  volume (Å³ an atom)
48     10.079

Our DFT code, linear response in r²SCAN+U, polymorph S57, in a first state, with U in = Fe 4.0 eV, cell repeated 2×1×1
Crystal: 96 atoms, lattice volume = 967.584 Å³
Fe (atom 32 and its equivalents): n₀ = 6.2332, χ₀ = -0.0714 eV⁻¹, χ = -0.0537 eV⁻¹, U = 4.613 eV
Fe (atom 33 and its equivalents): n₀ = 6.2413, χ₀ = -0.0658 eV⁻¹, χ = -0.0513 eV⁻¹, U = 4.251 eV
Fe (atom 34 and its equivalents): n₀ = 6.2180, χ₀ = -0.0764 eV⁻¹, χ = -0.0553 eV⁻¹, U = 4.987 eV
Fe (atom 35 and its equivalents): n₀ = 6.2331, χ₀ = -0.0713 eV⁻¹, χ = -0.0536 eV⁻¹, U = 4.613 eV
Fe (atom 36 and its equivalents): n₀ = 6.2332, χ₀ = -0.0714 eV⁻¹, χ = -0.0537 eV⁻¹, U = 4.613 eV
Fe (atom 37 and its equivalents): n₀ = 6.2413, χ₀ = -0.0658 eV⁻¹, χ = -0.0513 eV⁻¹, U = 4.252 eV
Fe (atom 38 and its equivalents): n₀ = 6.2181, χ₀ = -0.0764 eV⁻¹, χ = -0.0553 eV⁻¹, U = 4.988 eV
Fe (atom 39 and its equivalents): n₀ = 6.2328, χ₀ = -0.0714 eV⁻¹, χ = -0.0536 eV⁻¹, U = 4.614 eV
(the other sites' lines are left out, though they count in each element's mean)

Our DFT code, linear response in r²SCAN+U, polymorph S57, in the lowest state of the search below, with U in = Fe 4.62 eV, cell repeated 2×1×1
Crystal: 96 atoms, lattice volume = 967.584 Å³
Fe (atom 32 and its equivalents): n₀ = 6.2226, χ₀ = -0.0639 eV⁻¹, χ = -0.0496 eV⁻¹, U = 4.513 eV
Fe (atom 33 and its equivalents): n₀ = 6.2305, χ₀ = -0.0589 eV⁻¹, χ = -0.0473 eV⁻¹, U = 4.137 eV
Fe (atom 34 and its equivalents): n₀ = 6.2081, χ₀ = -0.0687 eV⁻¹, χ = -0.0513 eV⁻¹, U = 4.910 eV
Fe (atom 35 and its equivalents): n₀ = 6.2225, χ₀ = -0.0639 eV⁻¹, χ = -0.0495 eV⁻¹, U = 4.514 eV
Fe (atom 36 and its equivalents): n₀ = 6.2225, χ₀ = -0.0639 eV⁻¹, χ = -0.0496 eV⁻¹, U = 4.514 eV
Fe (atom 37 and its equivalents): n₀ = 6.2305, χ₀ = -0.0589 eV⁻¹, χ = -0.0473 eV⁻¹, U = 4.137 eV
Fe (atom 38 and its equivalents): n₀ = 6.2082, χ₀ = -0.0687 eV⁻¹, χ = -0.0513 eV⁻¹, U = 4.912 eV
Fe (atom 39 and its equivalents): n₀ = 6.2222, χ₀ = -0.0639 eV⁻¹, χ = -0.0496 eV⁻¹, U = 4.514 eV
(the other sites' lines are left out, though they count in each element's mean)

U by element, polymorph S57. The U used comes from the state before the last search, as the mean over that element's sites, and the last column is how far it moves when recalculated in that search's lowest state
element  U used (eV)  from             change (eV)
Fe       4.62         linear response  -0.1

Occupation-matrix control in r²SCAN+U, polymorph S57, Fe with 6 electrons: 9 of 9 starts converged (the shell has 5 high-spin fillings), and the lowest 9 are listed
start                         above lowest (eV an ion)  gap (eV)  moments (μB)
↑ z2 xz yz x2-y2 xy, ↓ yz     0.0000                    2.52      O |m| 0.19 to 0.19 Fe |m| 3.47 to 3.49
↑ z2 xz yz x2-y2 xy, ↓ xz     0.0000                    2.52      O |m| 0.19 to 0.19 Fe |m| 3.47 to 3.49
↑ z2 xz yz x2-y2 xy, ↓ x2-y2  0.0000                    2.52      O |m| 0.19 to 0.19 Fe |m| 3.47 to 3.49
↑ z2 xz yz x2-y2 xy, ↓ xy     0.0055                    2.55      O |m| 0.19 to 0.19 Fe |m| 3.47 to 3.49
↑ z2 xz yz x2-y2 xy, ↓ z2     0.0055                    2.55      O |m| 0.19 to 0.19 Fe |m| 3.47 to 3.49
↑ yz x2-y2 xy, ↓ yz x2-y2 xy  1.0383                    3.37      Fe |m| 0.00 to 0.00
↑ xz yz x2-y2 xy, ↓ yz xy     1.1286                    1.76      Fe |m| 1.79 to 1.81
↑ z2 xz yz xy, ↓ yz xy        1.1318                    1.79      Fe |m| 1.78 to 1.81
↑ xz yz xy, ↓ xz yz xy        1.8583                    3.40      Fe |m| 0.00 to 0.00

The routes to the ground state at that U, polymorph S57. Each is named for its start, which the run is free to leave. The fillings tried have the nominal charge's count of electrons, or one within an electron of it. Where none of them beat the state that the search began with, an element's lowest filling is that state's
route                          E (eV)         gap (eV)  moments (μB)
lowest of all                  -84475.45678   3.13      Fe |m| 3.44 to 3.46
each element's lowest filling  -84474.93252   2.524     O +0.19,+0.19,+0.19,+0.19,+0.19,+0.19,+0.19,+0.19 Fe |m| 3.47 to 3.49
Our code's search              -84475.45678   3.13      Fe |m| 3.44 to 3.46
U-ramping                      not converged            none

Unlike fillings after relaxation of the cell and atoms in r²SCAN+U+D4, polymorph S57. The spin orders are calculated on filling 2
state      atoms  volume (Å³ an atom)  space group  E (eV)        gap (eV)  moments (μB)
filling 1  48     10.724               P2_1/c       -84481.37395  2.341     O +0.16,+0.16,+0.16,+0.16,+0.16,+0.16,+0.16,+0.16 Fe |m| 3.49 to 3.50
filling 2  48     10.727               P2_1/c       -84481.37434  2.334     O +0.16,+0.16,+0.16,+0.16,+0.16,+0.16,+0.16,+0.16 Fe |m| 3.49 to 3.50
filling 3  48     9.97                 C2/m         -84464.1842   3.43      Fe |m| 0.00 to 0.00

The same in HSE06+D4, polymorph S57
state      E (eV)        gap (eV)  moments (μB)
filling 2  -84368.31105  2.348     O +0.23,+0.23,+0.23,+0.23,+0.23,+0.23,+0.23,+0.23 Fe |m| 3.47 to 3.48
filling 3  -84348.47424  3.266     Fe |m| 0.00 to 0.00

The primitive cell to which the supercells and wavevectors below refer, and its spins, polymorph S57
a =   3.2180  -0.0052  -0.0259  (Å; length 3.218)
b =   0.0086   5.5336  -0.0112  (Å; length 5.534)
c =   0.2630   2.3492  28.9089  (Å; length 29.005)
element  fractional position   moment (μB)
Fe       0.7406 0.6168 0.1664  +3.49
Fe       0.2475 0.7443 0.2510  +3.50
Fe       0.2417 0.9910 0.5010  +3.50
Fe       0.2390 0.3720 0.3355  +3.49
Fe       0.2552 0.1167 0.1664  +3.49
Fe       0.7474 0.2442 0.2510  +3.50
Fe       0.7422 0.4909 0.5010  +3.50
Fe       0.7539 0.8719 0.3355  +3.49
Fe       0.2373 0.6169 0.6664  +3.49
Fe       0.7443 0.7446 0.7510  +3.50
Fe       0.7478 0.9938 0.0009  +3.50
Fe       0.7362 0.3722 0.8355  +3.49
Fe       0.7524 0.1169 0.6664  +3.49
Fe       0.2443 0.2447 0.7509  +3.50
Fe       0.2484 0.4938 0.0009  +3.50
Fe       0.2511 0.8722 0.8355  +3.49

Collinear spin orders in r²SCAN+U, polymorph S57: the lowest 14 of 31, each against parallel spins in its own supercell (rows of the matrix on the primitive cell)
supercell    spins                             above parallel (meV a primitive cell)  gap (eV)
100/010/001  duudduudduudduud                  -417.391                               3.00
100/010/001  duudduudddudduud                  -373.512                               2.89
100/010/001  uuuduuuddudududu                  -359.108                               2.92
100/010/001  ddudddudduudduud                  -352.888                               2.75
100/010/001  ududuuuddddududu                  -335.721                               3.05
100/010/001  duddduddudduuddu                  -280.730                               2.72
100/020/001  duuududddduuudduuuddduuduuddduud  -198.474                               2.88
200/010/001  uuuuuuddudduuduudddddduuddduuddd  -174.787                               2.99
100/020/001  uddudududddudududduduududuududud  -164.087                               2.68
100/020/001  uuuuuudduddduudddudddduuduuuuduu  -155.461                               2.67
100/010/001  ddduuuuduudddduu                  -154.507                               2.70
100/010/001  uuudddduddduudud                  -153.066                               2.88
200/010/001  dduuddududduduuuuudduududuuduudd  -149.832                               2.97
100/020/001  ddddduudddduududuuduuduuuuuddddu  -139.613                               2.72

The order that is called the lowest from here on, polymorph S57
duudduudduudduud in 100/010/001

Heisenberg fit, E = −Σ J s·s′ over pairs of unit spins within 7.0 Å, polymorph S57: 31 orders, rms energy 190.204 meV, rms miss of an order that is left out 15.855 meV
pair   distance (Å)  pairs a cell  J (meV)         error (meV)
Fe–Fe  3.05–3.08     24            0.923           0.399
Fe–Fe  3.18–3.23     48            1.250           0.209
Fe–Fe  4.41–4.47     24            -3.750          0.195
Fe–Fe  5.07–5.17     24            -3.633          0.338
Fe–Fe  5.21–5.24     12            0.210           0.440
Fe–Fe  5.44–5.53     72            0.014           0.176
Fe–Fe  5.56–5.61     24            1.739           0.321
Fe–Fe  5.99–6.04     16            -2.667          0.267
Fe–Fe  6.10–6.15     20            -0.667          0.244
Fe–Fe  6.40–6.44     48            -0.282          0.107
Fe–Fe  6.72–6.77     16            0.212           0.284
Fe–Fe  6.85–6.94     52            -0.299          0.189
Fe–Fe  6.96–6.97     4             not determined

Our DFT code, HSE06, polymorph S57, the lowest order, run in supercell 100/010/001
Crystal: 48 atoms, lattice volume = 514.913 Å³
Magnetization: 0.0000 μB (208.0000 up, 208.0000 down)
Absolute magnetization: 61.0312 μB (∫|ρ↑−ρ↓|, with the PAW one-centre terms)
E sigma→0 (E₀):  -84357.480732 eV

Our DFT code, HSE06, polymorph S57, a rival (duudduudddudduud in 100/010/001), run in supercell 100/010/001
Crystal: 48 atoms, lattice volume = 514.913 Å³
Magnetization: -8.0000 μB (204.0000 up, 212.0000 down)
Absolute magnetization: 61.4311 μB (∫|ρ↑−ρ↓|, with the PAW one-centre terms)
E sigma→0 (E₀):  -84357.439504 eV

That rival above the lowest order, polymorph S57. It is the closest among the orders that fit one supercell with the lowest, kept their moments before the hybrid and differ from it in the fitted pairs' alignments. The hybrid's difference is rounded to a hundredth of a meV
functional  meV a primitive cell
r²SCAN+U    43.879
HSE06       41.230

Classical Monte Carlo on the fitted couplings, without anisotropy, polymorph S57. Those that aren't determined keep the damped fit's own values. The order parameter m is the root of the spins' share in their strongest wavevector, and the other columns are the largest cell's. χ is from the net moment's mean square with nothing subtracted, so in a cell with a net moment it grows with the cell
T (K)  m, 1024 spins  m, 1920 spins  m, 4096 spins  C (k_B a spin)  χ (μB/T a spin)  net moment / saturation  wavevector
34.4   0.886          0.886          0.886          1.11            0.024            0.008                    0 0 0
45.6   0.844          0.843          0.842          1.27            0.0255           0.010                    0 0 0
56.4   0.799          0.799          0.795          1.39            0.0276           0.011                    0 0 0
74.9   0.702          0.701          0.699          1.56            0.0251           0.012                    0 0 0
92.6   0.569          0.577          0.571          1.77            0.0238           0.013                    0 0 0
123    0.259          0.208          0.157          1.00            0.0153           0.012                    0 0 0
152    0.214          0.165          0.120          0.28            0.0137           0.012                    0 0.125 0.5
202    0.207          0.154          0.109          0.11            0.01             0.012                    0 0.125 0
268    0.204          0.152          0.106          0.05            0.00765          0.013                    0.062 0.125 0.5

Peaks in that Monte Carlo, polymorph S57
spins  peak of m's variance (K)  maximum of smoothed C (K)  its height (k_B a spin)
1024   104.32                    99.4                       1.76
1920   111.94                    107                        1.87
4096   113.31                    107                        2.00
peak of m's variance for 8 sets of couplings drawn from the fit's errors, each cooled through half as many temperatures, 1024 spins (K): 115.51, 104.3, 98.89, 110.07, 98.45, 89.78, 107.17, 99.64
their standard deviation (K): 8.01
m at the lowest temperature (2 K), from the smallest cell to the largest: 0.994, 0.994, 0.994
the largest cell's strongest wavevector at the 53 temperatures below the peak: 0 0 0 at 53
its highest m there: 0.994

The lowest order after its own relaxation in r²SCAN+U+D4, polymorph S57
state         atoms  volume (Å³ an atom)  space group  E (eV)        gap (eV)  moments (μB)
lowest order  48     10.679               P2_1/c       -84481.80279  3.035     Fe |m| 3.46 to 3.47



Our DFT code, the lowest of the runs with spin–orbit coupling, polymorph S57. Fully relativistic potentials give this energy a zero of its own.
r²SCAN+U gives a shell that isn't half full too little orbital moment, in an f shell by several times, so its orbital and total moments here are unreliable
Magnetization: |M| = 0.0016 μB,  M = (-0.0011, +0.0011, +0.0001) μB
E sigma→0 (E₀):  -84456.002226 eV
--- Hubbard shell moments (per corrected site; Tr N in electrons; μ in μ_B) ---
  shell 0 (Fe): Tr N=6.2183  μ_S=(-2.6367, -2.6365, +0.0002)  μ_L=(-0.0437, -0.0331, +0.0091)  μ=(-2.6804, -2.6695, +0.0093)
  shell 1 (Fe): Tr N=6.2213  μ_S=(+2.6453, +2.6457, +0.0002)  μ_L=(+0.0278, +0.0444, +0.0073)  μ=(+2.6731, +2.6901, +0.0075)
  shell 2 (Fe): Tr N=6.2121  μ_S=(+2.6294, +2.6291, -0.0002)  μ_L=(+0.0392, +0.0286, -0.0089)  μ=(+2.6685, +2.6578, -0.0091)
  shell 3 (Fe): Tr N=6.2183  μ_S=(-2.6368, -2.6366, -0.0001)  μ_L=(-0.0375, -0.0267, -0.0053)  μ=(-2.6743, -2.6633, -0.0054)
  shell 4 (Fe): Tr N=6.2183  μ_S=(-2.6368, -2.6366, -0.0001)  μ_L=(-0.0375, -0.0267, -0.0053)  μ=(-2.6743, -2.6633, -0.0054)
  (the other shells' lines are left out)

Our DFT code, high-frequency dielectric tensor by linear response in HSE06, polymorph S57, and the hybrid's share of exact exchange
  4.000    0.000    0.021
  0.000    4.030    0.016
  0.021    0.016    6.195
3 / trace = 3 / 14.225 = 0.211
Our DFT code warned that the k-mesh looks too coarse for this response.

On the structure relaxed in r2SCAN+EpsX+D4, polymorph S57 (48 atoms, P2_1/c, 10.274 Å³ an atom). The gaps are between the points of a coarse k-mesh, and so are upper limits
method and order                E (eV)        gap (eV)  net moment (μB)  moments (μB)
r2SCAN+EpsX+D4, lowest order    -84472.70145  3.081     0.0              Fe |m| 3.42 to 3.45
r2SCAN+EpsX+D4, parallel spins  -84472.1879   2.882     64.0             O +0.24,+0.24,+0.24,+0.24,+0.24,+0.24,+0.24,+0.24 Fe |m| 3.46 to 3.48
HSE06+D4, lowest order          -84369.33652  2.393     0.0              Fe |m| 3.39 to 3.42

The lowest order's own cell after that relaxation, and its moments over 0.3 μB, polymorph S57
a =   3.1661  -0.0050  -0.0263  (Å; length 3.166)
b =   0.0086   5.4467  -0.0161  (Å; length 5.447)
c =   0.2526   2.2862  28.5871  (Å; length 28.680)
element  fractional position   moment (μB)
Fe       0.7344 0.6159 0.1667  -3.42
Fe       0.2467 0.7440 0.2510  +3.42
Fe       0.2437 0.9906 0.5010  +3.45
Fe       0.2336 0.3722 0.3352  -3.42
Fe       0.2597 0.1159 0.1667  -3.42
Fe       0.7467 0.2441 0.2510  +3.42
Fe       0.7439 0.4905 0.5010  +3.45
Fe       0.7590 0.8722 0.3352  -3.42
Fe       0.2313 0.6161 0.6667  -3.42
Fe       0.7446 0.7442 0.7510  +3.42
Fe       0.7466 0.9955 0.0009  +3.45
Fe       0.7308 0.3723 0.8352  -3.42
Fe       0.7584 0.1161 0.6667  -3.42
Fe       0.2446 0.2442 0.7510  +3.42
Fe       0.2469 0.4955 0.0009  +3.45
Fe       0.2579 0.8724 0.8352  -3.42

### Limits

An order is the lowest only among the collinear ones that were tried, and on the one state of the open shells that they started from. Any temperature is for classical spins with fitted couplings. For an open f shell that isn't half filled, those leave out the shell's large anisotropy, and the temperature is no prediction.

## Charges and bonding of Fe2CN2O in polymorph S57

It is one ordered structure, in space group P-1.

Bader's analysis divides space at the surfaces across which the electron density has no gradient, so that each nucleus has a basin. The basins were found in the density of all electrons, rebuilt from the projector-augmented waves, with the weights of Yu and Trinkle in critic2. The smooth valence density was then added up in them, since a grid can't resolve the cusps at the nuclei.

The cell has 48 atoms, and these vectors in Å, which fix the axes x, y and z and all fractional coordinates: a₁ = (5.3790, 0.0000, 0.0000); a₂ = (0.0586, 6.2274, 0.0000); a₃ = (0.9316, 1.5786, 14.3241). The density is that of r²SCAN+rVV10 in VASP at 600 eV, on a 3×3×2 mesh of k-points, and is tabulated on a grid of 90×108×250 points. A Hubbard U − J of 3.9 eV on the d shell of Fe is added, as calculated in VASP for this composition, chosen within the range tried to match HSE06's gap, and the structure is kept as it was relaxed, without a U and with the relaxation's own spins. The spins are parallel, as in the relaxation, which need not be the lowest order.

```
       N       E                     dE             d eps       ncg     rms          rms(c)
DAV:   1     0.158421534152E+05    0.15842E+05   -0.14150E+05 13080   0.400E+03
DAV:   2     0.494522638295E+04   -0.10897E+05   -0.10012E+05 12632   0.138E+03
DAV:   3     0.843600800813E+03   -0.41016E+04   -0.38408E+04 18720   0.114E+03
DAV:   4    -0.241838265790E+03   -0.10854E+04   -0.94955E+03 21104   0.735E+02
DAV:   5    -0.586757664171E+03   -0.34492E+03   -0.29747E+03 21968   0.505E+02
DAV:   6    -0.682999733329E+03   -0.96242E+02   -0.91086E+02 22688   0.267E+02    0.766E+01
DAV:   7    -0.497084841456E+03    0.18591E+03   -0.45628E+02 22456   0.264E+02    0.315E+01
DAV:   8    -0.496931720000E+03    0.15312E+00   -0.11840E+02 22720   0.109E+02    0.243E+01
DAV:   9    -0.498486537545E+03   -0.15548E+01   -0.38070E+01 22712   0.700E+01    0.220E+01
DAV:  10    -0.499131066732E+03   -0.64453E+00   -0.11943E+01 21912   0.403E+01    0.199E+01
DAV:  11    -0.501110511354E+03   -0.19794E+01   -0.52886E+00 19096   0.449E+01    0.159E+01
DAV:  12    -0.504494117783E+03   -0.33836E+01   -0.49518E+00 20136   0.487E+01    0.103E+01
DAV:  13    -0.506636447032E+03   -0.21423E+01   -0.30668E+00 21688   0.241E+01    0.781E+00
DAV:  14    -0.508115615366E+03   -0.14792E+01   -0.18491E+00 22400   0.270E+01    0.400E+00
DAV:  15    -0.508467813856E+03   -0.35220E+00   -0.95579E-01 21760   0.142E+01    0.221E+00
DAV:  16    -0.508617014633E+03   -0.14920E+00   -0.27117E-01 19576   0.139E+01    0.129E+00
DAV:  17    -0.508673412638E+03   -0.56398E-01   -0.12015E-01 22552   0.386E+00    0.982E-01
DAV:  18    -0.508708818784E+03   -0.35406E-01   -0.32851E-02 21896   0.234E+00    0.733E-01
DAV:  19    -0.508730393772E+03   -0.21575E-01   -0.22532E-02 21888   0.243E+00    0.551E-01
DAV:  20    -0.508748871763E+03   -0.18478E-01   -0.18442E-02 22688   0.213E+00    0.439E-01
DAV:  21    -0.508761286428E+03   -0.12415E-01   -0.12535E-02 22712   0.166E+00    0.396E-01
DAV:  22    -0.508773394169E+03   -0.12108E-01   -0.91700E-03 22640   0.167E+00    0.368E-01
DAV:  23    -0.508788083048E+03   -0.14689E-01   -0.13458E-02 22272   0.206E+00    0.350E-01
DAV:  24    -0.508800242865E+03   -0.12160E-01   -0.13447E-02 22648   0.190E+00    0.329E-01
DAV:  25    -0.508819049792E+03   -0.18807E-01   -0.24301E-02 22280   0.333E+00    0.308E-01
DAV:  26    -0.508830149606E+03   -0.11100E-01   -0.21723E-02 22712   0.194E+00    0.279E-01
DAV:  27    -0.508842351818E+03   -0.12202E-01   -0.13575E-02 21896   0.235E+00    0.256E-01
DAV:  28    -0.508859720952E+03   -0.17369E-01   -0.49754E-02 22240   0.470E+00    0.256E-01
DAV:  29    -0.508866867642E+03   -0.71467E-02   -0.27248E-02 22544   0.132E+00    0.211E-01
DAV:  30    -0.508876392503E+03   -0.95249E-02   -0.21564E-02 22280   0.305E+00    0.188E-01
DAV:  31    -0.508883400831E+03   -0.70083E-02   -0.23279E-02 22696   0.224E+00    0.166E-01
DAV:  32    -0.508888293765E+03   -0.48929E-02   -0.12770E-02 22032   0.223E+00    0.168E-01
DAV:  33    -0.508890363944E+03   -0.20702E-02   -0.86887E-03 22456   0.991E-01    0.143E-01
DAV:  34    -0.508893169193E+03   -0.28052E-02   -0.49892E-03 21584   0.144E+00    0.131E-01
DAV:  35    -0.508894297244E+03   -0.11281E-02   -0.32458E-03 21832   0.498E-01    0.131E-01
DAV:  36    -0.508893955974E+03    0.34127E-03   -0.62600E-04 18712   0.432E-01    0.136E-01
DAV:  37    -0.508893124523E+03    0.83145E-03   -0.20743E-04 13240   0.362E-01    0.148E-01
DAV:  38    -0.508897681801E+03   -0.45573E-02   -0.99171E-03 22216   0.286E+00    0.182E-01
DAV:  39    -0.508900292079E+03   -0.26103E-02   -0.11376E-02 22696   0.127E+00    0.186E-01
DAV:  40    -0.508901615216E+03   -0.13231E-02   -0.20629E-03 20016   0.817E-01    0.182E-01
DAV:  41    -0.508902879655E+03   -0.12644E-02   -0.33997E-03 20816   0.110E+00    0.219E-01
DAV:  42    -0.508903443289E+03   -0.56363E-03   -0.17882E-03 20880   0.382E-01    0.199E-01
DAV:  43    -0.508903350605E+03    0.92685E-04   -0.31556E-04 15784   0.255E-01    0.194E-01
DAV:  44    -0.508904019592E+03   -0.66899E-03   -0.55630E-04 16552   0.656E-01    0.197E-01
DAV:  45    -0.508905154956E+03   -0.11354E-02   -0.31382E-03 21056   0.129E+00    0.200E-01
DAV:  46    -0.508904622502E+03    0.53245E-03   -0.23332E-03 20968   0.908E-01    0.200E-01
DAV:  47    -0.508905720551E+03   -0.10980E-02   -0.14632E-03 20480   0.800E-01    0.183E-01
DAV:  48    -0.508905988086E+03   -0.26753E-03   -0.10045E-03 20688   0.409E-01    0.169E-01
DAV:  49    -0.508906484592E+03   -0.49651E-03   -0.28185E-04 13672   0.280E-01    0.161E-01
DAV:  50    -0.508906729765E+03   -0.24517E-03   -0.41586E-04 15600   0.367E-01    0.166E-01
DAV:  51    -0.508908480023E+03   -0.17503E-02   -0.23487E-03 20064   0.119E+00    0.128E-01
DAV:  52    -0.508908781652E+03   -0.30163E-03   -0.18239E-03 20952   0.365E-01    0.118E-01
DAV:  53    -0.508909328006E+03   -0.54635E-03   -0.55422E-04 16024   0.490E-01    0.112E-01
DAV:  54    -0.508909524084E+03   -0.19608E-03   -0.57978E-04 17464   0.258E-01    0.107E-01
DAV:  55    -0.508909670003E+03   -0.14592E-03   -0.17486E-04 12416   0.238E-01    0.109E-01
DAV:  56    -0.508910040819E+03   -0.37082E-03   -0.82829E-04 17088   0.547E-01    0.122E-01
DAV:  57    -0.508910297336E+03   -0.25652E-03   -0.11823E-03 19992   0.526E-01    0.137E-01
DAV:  58    -0.508910337524E+03   -0.40188E-04   -0.39298E-04 17536   0.160E-01    0.124E-01
DAV:  59    -0.508910361288E+03   -0.23764E-04   -0.32914E-05  9504   0.789E-02    0.126E-01
DAV:  60    -0.508910089747E+03    0.27154E-03   -0.19963E-04 15528   0.508E-01    0.120E-01
DAV:  61    -0.508910087254E+03    0.24921E-05   -0.10841E-04  9696   0.839E-02
   1 F= -.50891009E+03 E0= -.50891009E+03  d E =-.101776E-12  mag=    64.0000
```

This is critic2's table, with the atoms in order of atomic number. Volumes are in bohr³, each of 0.14818 Å³. The last column has the valence electrons in each basin, and the columns cp, ncp and mult, which label the sites, aren't used. Nor are Pop and Lap, the sums of the whole density and its Laplacian, which the cusps spoil.

```
* Integrated atomic properties
# Integrable properties 1 to 4
# Id   cp   ncp   Name  Z   mult     Volume            Pop             Lap          electrons
  1    1    1      C    6   --   3.79105467E+01  4.21466911E+00  1.40971403E-01  2.20586401E+00
  2    2    2      C    6   --   3.78956379E+01  4.21347924E+00  3.56441565E-02  2.20896654E+00
  3    3    2      C    6   --   3.78956379E+01  4.21347924E+00  3.56441565E-02  2.20896654E+00
  4    4    1      C    6   --   3.79105467E+01  4.21466911E+00  1.40971403E-01  2.20586401E+00
  5    5    3      C    6   --   3.82719222E+01  4.21919912E+00 -1.32573631E-02  2.22260932E+00
  6    6    4      C    6   --   3.80290806E+01  4.21039049E+00  1.27664291E-01  2.20892063E+00
  7    7    4      C    6   --   3.80290806E+01  4.21039049E+00  1.27664291E-01  2.20892063E+00
  8    8    3      C    6   --   3.82719222E+01  4.21919912E+00 -1.32573630E-02  2.22260932E+00
  9    9    5      N    7   --   8.64796809E+01  8.61253539E+00  3.68959913E-02  6.62266663E+00
  10   10   6      N    7   --   8.62128659E+01  8.65457178E+00  2.87482526E-01  6.62165370E+00
  11   11   7      N    7   --   8.64902116E+01  8.61438106E+00 -1.77241475E-01  6.62462800E+00
  12   12   8      N    7   --   8.64934938E+01  8.62478591E+00 -3.80185922E-02  6.62495859E+00
  13   13   8      N    7   --   8.64934938E+01  8.62478591E+00 -3.80185921E-02  6.62495859E+00
  14   14   7      N    7   --   8.64902116E+01  8.61438106E+00 -1.77241478E-01  6.62462800E+00
  15   15   6      N    7   --   8.62128659E+01  8.65457178E+00  2.87482526E-01  6.62165370E+00
  16   16   5      N    7   --   8.64796809E+01  8.61253539E+00  3.68959911E-02  6.62266663E+00
  17   17   9      N    7   --   8.71116079E+01  8.62606890E+00 -9.04488079E-02  6.62014371E+00
  18   18   10     N    7   --   8.69253348E+01  8.61376117E+00 -3.34383009E-02  6.62225395E+00
  19   19   11     N    7   --   8.66919661E+01  8.64206150E+00  5.07784503E-03  6.61759209E+00
  20   20   12     N    7   --   8.75150000E+01  8.61931619E+00 -7.30486373E-02  6.61373265E+00
  21   21   12     N    7   --   8.75150000E+01  8.61931619E+00 -7.30486373E-02  6.61373265E+00
  22   22   11     N    7   --   8.66919661E+01  8.64206150E+00  5.07784438E-03  6.61759209E+00
  23   23   10     N    7   --   8.69253348E+01  8.61376117E+00 -3.34383010E-02  6.62225395E+00
  24   24   9      N    7   --   8.71116079E+01  8.62606890E+00 -9.04488079E-02  6.62014371E+00
  25   25   13     O    8   --   7.35961456E+01  9.40915388E+00  6.09456860E-02  7.42444337E+00
  26   26   14     O    8   --   7.29833383E+01  9.42045141E+00 -4.69323304E-02  7.41743653E+00
  27   27   14     O    8   --   7.29833383E+01  9.42045141E+00 -4.69323316E-02  7.41743653E+00
  28   28   13     O    8   --   7.35961456E+01  9.40915388E+00  6.09456868E-02  7.42444337E+00
  29   29   15     O    8   --   7.30386110E+01  9.40462435E+00 -6.90903326E-02  7.41132279E+00
  30   30   16     O    8   --   7.45963843E+01  9.47553282E+00  2.08163428E-01  7.43075536E+00
  31   31   16     O    8   --   7.45963843E+01  9.47553282E+00  2.08163428E-01  7.43075536E+00
  32   32   15     O    8   --   7.30386110E+01  9.40462435E+00 -6.90903328E-02  7.41132279E+00
  33   33   17     Fe   26  --   6.00083501E+01  2.38054174E+01  1.38695315E+00  1.45760327E+01
  34   34   18     Fe   26  --   6.00184135E+01  4.27061938E+01 -1.78614246E+00  1.45752816E+01
  35   35   19     Fe   26  --   6.03887022E+01  2.50655892E+01 -8.82978006E-02  1.45497640E+01
  36   36   20     Fe   26  --   6.00673768E+01  2.40745687E+01 -6.68602721E-02  1.45684386E+01
  37   37   20     Fe   26  --   6.00673768E+01  2.40745687E+01 -6.68602721E-02  1.45684386E+01
  38   38   21     Fe   26  --   5.86638156E+01  2.82376672E+01 -7.56519159E-01  1.45834639E+01
  39   39   19     Fe   26  --   6.03887022E+01  2.50655892E+01 -8.82978007E-02  1.45497640E+01
  40   40   17     Fe   26  --   6.00083501E+01  2.38054174E+01  1.38695315E+00  1.45760327E+01
  41   41   22     Fe   26  --   5.94121819E+01  2.37988518E+01  2.22258722E-01  1.45481721E+01
  42   42   23     Fe   26  --   5.81308958E+01  4.26980493E+01 -4.58765855E-01  1.45669824E+01
  43   43   24     Fe   26  --   6.09999861E+01  2.41166266E+01  1.03595964E-01  1.45494328E+01
  44   44   25     Fe   26  --   6.01305077E+01  2.35920739E+01 -4.00459311E-02  1.45556164E+01
  45   45   25     Fe   26  --   6.01305077E+01  2.35920739E+01 -4.00459311E-02  1.45556164E+01
  46   46   21     Fe   26  --   5.86638156E+01  2.82376672E+01 -7.56519160E-01  1.45834639E+01
  47   47   24     Fe   26  --   6.09999861E+01  2.41166266E+01  1.03595964E-01  1.45494328E+01
  48   48   22     Fe   26  --   5.94121819E+01  2.37988518E+01  2.22258722E-01  1.45481721E+01
------------------------------------------------------------------------------------------------
  Sum                            3.23797481E+03  6.77935797E+02 -1.25806587E-11  4.16000001E+02
```

critic2 took 8.1 s, reading the grids included, with 16 threads (AMD EPYC).

The basins hold 416.000 of the cell's 416 valence electrons, and fill 479.82 of its 479.82 Å³. An atom's charge is the valence count that the calculation gives it, less the electrons N in its basin. Its radius is that of a sphere of the basin's volume.

The moments are sums of VASP's spin density in soft-edged spheres round the atoms, as large as can be without overlapping (radii O 0.92 Å, Fe 0.92 Å). They miss the spin between the spheres, so they can lie below VASP's projected moments.

| Site | Atoms | Fractional position | Valence | N | Charge (e) | Volume (Å³) | Radius (Å) | Moment in a sphere (μB) |
| --- | --- | --- | --- | --- | --- | --- | --- | --- |
| Fe1 | 2 | 0.354 0.291 0.342 | 16 | 14.576 | +1.424 | 8.89 | 1.29 | +3.47, +3.47 |
| Fe2 | 1 | 0.500 0.500 0.500 | 16 | 14.575 | +1.425 | 8.89 | 1.29 | +3.48 |
| Fe3 | 2 | 0.748 0.389 0.000 | 16 | 14.550 | +1.450 | 8.95 | 1.29 | +3.44, +3.44 |
| Fe4 | 2 | 0.141 0.457 0.661 | 16 | 14.568 | +1.432 | 8.90 | 1.29 | +3.45, +3.45 |
| Fe5 | 2 | 0.987 0.742 0.516 | 16 | 14.584 | +1.416 | 8.69 | 1.28 | +3.47, +3.47 |
| Fe6 | 2 | 0.359 0.803 0.334 | 16 | 14.548 | +1.452 | 8.80 | 1.28 | +3.46, +3.46 |
| Fe7 | 1 | 0.500 0.000 0.500 | 16 | 14.567 | +1.433 | 8.61 | 1.27 | +3.47 |
| Fe8 | 2 | 0.749 0.863 0.000 | 16 | 14.549 | +1.451 | 9.04 | 1.29 | +3.43, +3.43 |
| Fe9 | 2 | 0.142 0.968 0.670 | 16 | 14.556 | +1.444 | 8.91 | 1.29 | +3.45, +3.45 |
| C1 | 2 | 0.447 0.419 0.828 | 4 | 2.206 | +1.794 | 5.62 | 1.10 | +0.03, +0.03 |
| C2 | 2 | 0.056 0.337 0.171 | 4 | 2.209 | +1.791 | 5.62 | 1.10 | +0.03, +0.03 |
| C3 | 2 | 0.453 0.914 0.834 | 4 | 2.223 | +1.777 | 5.67 | 1.11 | +0.03, +0.03 |
| C4 | 2 | 0.049 0.832 0.164 | 4 | 2.209 | +1.791 | 5.64 | 1.10 | +0.03, +0.03 |
| N1 | 2 | 0.065 0.358 0.086 | 5 | 6.623 | -1.623 | 12.82 | 1.45 | +0.04, +0.04 |
| N2 | 2 | 0.045 0.313 0.257 | 5 | 6.622 | -1.622 | 12.78 | 1.45 | +0.04, +0.04 |
| N3 | 2 | 0.459 0.437 0.742 | 5 | 6.625 | -1.625 | 12.82 | 1.45 | +0.04, +0.04 |
| N4 | 2 | 0.436 0.400 0.913 | 5 | 6.625 | -1.625 | 12.82 | 1.45 | +0.04, +0.04 |
| N5 | 2 | 0.065 0.851 0.079 | 5 | 6.620 | -1.620 | 12.91 | 1.46 | +0.04, +0.04 |
| N6 | 2 | 0.036 0.813 0.250 | 5 | 6.622 | -1.622 | 12.88 | 1.45 | +0.04, +0.04 |
| N7 | 2 | 0.467 0.937 0.749 | 5 | 6.618 | -1.618 | 12.85 | 1.45 | +0.04, +0.04 |
| N8 | 2 | 0.437 0.891 0.920 | 5 | 6.614 | -1.614 | 12.97 | 1.46 | +0.04, +0.04 |
| O1 | 2 | 0.823 0.450 0.582 | 6 | 7.424 | -1.424 | 10.91 | 1.38 | +0.21, +0.21 |
| O2 | 2 | 0.675 0.258 0.415 | 6 | 7.417 | -1.417 | 10.81 | 1.37 | +0.21, +0.21 |
| O3 | 2 | 0.831 0.986 0.581 | 6 | 7.411 | -1.411 | 10.82 | 1.37 | +0.21, +0.21 |
| O4 | 2 | 0.678 0.771 0.423 | 6 | 7.431 | -1.431 | 11.05 | 1.38 | +0.21, +0.21 |

For an error bar the charges were found again in r²SCAN+U with lighter settings: 500 eV, a 2×2×1 mesh, a grid of 80×90×200 points and no rVV10.

```
* Integrated atomic properties
# Integrable properties 1 to 4
# Id   cp   ncp   Name  Z   mult     Volume            Pop             Lap          electrons
  1    1    1      C    6   --   3.73670620E+01  4.17673643E+00  1.05804013E-01  2.19033802E+00
  2    2    2      C    6   --   3.74383397E+01  4.19073814E+00  5.06499010E-02  2.20092025E+00
  3    3    2      C    6   --   3.74383397E+01  4.19073814E+00  5.06499012E-02  2.20092025E+00
  4    4    1      C    6   --   3.73670620E+01  4.17673643E+00  1.05804013E-01  2.19033802E+00
  5    5    3      C    6   --   3.77762934E+01  4.21652077E+00 -3.88263874E-02  2.21218788E+00
  6    6    4      C    6   --   3.77108102E+01  4.25128709E+00 -8.29208524E-03  2.21067307E+00
  7    7    4      C    6   --   3.77108102E+01  4.25128709E+00 -8.29208527E-03  2.21067307E+00
  8    8    3      C    6   --   3.77762934E+01  4.21652077E+00 -3.88263874E-02  2.21218788E+00
  9    9    5      N    7   --   8.66737725E+01  8.65541068E+00  4.00188465E-02  6.62643236E+00
  10   10   6      N    7   --   8.64592306E+01  8.60446860E+00 -1.20412231E-01  6.62749926E+00
  11   11   7      N    7   --   8.67263244E+01  8.59841314E+00  1.10342658E+00  6.63034021E+00
  12   12   8      N    7   --   8.67875271E+01  8.64526058E+00  1.00778477E+00  6.63674293E+00
  13   13   8      N    7   --   8.67875271E+01  8.64526058E+00  1.00778477E+00  6.63674293E+00
  14   14   7      N    7   --   8.67263244E+01  8.59841314E+00  1.10342658E+00  6.63034021E+00
  15   15   6      N    7   --   8.64592306E+01  8.60446860E+00 -1.20412231E-01  6.62749926E+00
  16   16   5      N    7   --   8.66737725E+01  8.65541068E+00  4.00188462E-02  6.62643236E+00
  17   17   9      N    7   --   8.72655513E+01  8.60304880E+00 -2.08854480E-01  6.62006834E+00
  18   18   10     N    7   --   8.70393301E+01  8.70751392E+00 -6.10568348E-02  6.62257741E+00
  19   19   11     N    7   --   8.68480506E+01  8.60084742E+00  3.97826657E-01  6.61964144E+00
  20   20   12     N    7   --   8.78099725E+01  8.69099689E+00  1.44744443E-01  6.62351006E+00
  21   21   12     N    7   --   8.78099725E+01  8.69099689E+00  1.44744443E-01  6.62351006E+00
  22   22   11     N    7   --   8.68480506E+01  8.60084742E+00  3.97826658E-01  6.61964144E+00
  23   23   10     N    7   --   8.70393301E+01  8.70751392E+00 -6.10568349E-02  6.62257741E+00
  24   24   9      N    7   --   8.72655513E+01  8.60304880E+00 -2.08854480E-01  6.62006834E+00
  25   25   13     O    8   --   7.36938536E+01  9.39570505E+00  1.16500153E-01  7.42896344E+00
  26   26   14     O    8   --   7.30902470E+01  9.50230425E+00 -9.95018880E-01  7.42191822E+00
  27   27   14     O    8   --   7.30902470E+01  9.50230425E+00 -9.95018880E-01  7.42191822E+00
  28   28   13     O    8   --   7.36938536E+01  9.39570505E+00  1.16500153E-01  7.42896344E+00
  29   29   15     O    8   --   7.31250602E+01  9.40438190E+00  1.25933089E+00  7.41590284E+00
  30   30   16     O    8   --   7.46778226E+01  9.40777154E+00 -7.77960794E-01  7.43545329E+00
  31   31   16     O    8   --   7.46778226E+01  9.40777154E+00 -7.77960794E-01  7.43545329E+00
  32   32   15     O    8   --   7.31250602E+01  9.40438190E+00  1.25933089E+00  7.41590284E+00
  33   33   17     Fe   26  --   5.99566032E+01  2.39248836E+01  2.45072380E+00  1.45724240E+01
  34   34   18     Fe   26  --   5.99531769E+01  5.61398273E+01 -4.71105369E+00  1.45710216E+01
  35   35   19     Fe   26  --   6.04271395E+01  3.10835041E+01 -1.40179190E+00  1.45483106E+01
  36   36   20     Fe   26  --   5.99743233E+01  2.47766923E+01 -2.97545328E-01  1.45635159E+01
  37   37   20     Fe   26  --   5.99743233E+01  2.47766923E+01 -2.97545328E-01  1.45635159E+01
  38   38   21     Fe   26  --   5.85850139E+01  2.69435413E+01 -1.54053292E-02  1.45792780E+01
  39   39   19     Fe   26  --   6.04271395E+01  3.10835041E+01 -1.40179190E+00  1.45483106E+01
  40   40   17     Fe   26  --   5.99566032E+01  2.39248836E+01  2.45072380E+00  1.45724240E+01
  41   41   22     Fe   26  --   5.94159831E+01  2.37331088E+01  2.93525800E-01  1.45461694E+01
  42   42   23     Fe   26  --   5.80561890E+01  5.61314948E+01 -6.53693205E-01  1.45628106E+01
  43   43   24     Fe   26  --   6.10026691E+01  2.57284767E+01  3.60116290E-01  1.45476938E+01
  44   44   25     Fe   26  --   6.01317398E+01  2.54510519E+01 -7.22914447E-01  1.45525258E+01
  45   45   25     Fe   26  --   6.01317398E+01  2.54510519E+01 -7.22914447E-01  1.45525258E+01
  46   46   21     Fe   26  --   5.85850139E+01  2.69435413E+01 -1.54053292E-02  1.45792780E+01
  47   47   24     Fe   26  --   6.10026691E+01  2.57284767E+01  3.60116290E-01  1.45476938E+01
  48   48   22     Fe   26  --   5.94159831E+01  2.37331088E+01  2.93525802E-01  1.45461694E+01
------------------------------------------------------------------------------------------------
  Sum                            3.23797481E+03  7.22856650E+02 -1.81743509E-11  4.16000005E+02
```

critic2 took 5.2 s, reading the grids included, with 16 threads (AMD EPYC).

Then they were found with those settings in the hybrid HSE06, with no U.

```
       N       E                     dE             d eps       ncg     rms          rms(c)
DAV:   1    -0.518959287099E+03   -0.51896E+03   -0.71549E+00  7356   0.296E+01    0.241E+00
DAV:   2    -0.519091701462E+03   -0.13241E+00   -0.84777E-01  7844   0.758E+00    0.187E+00
DAV:   3    -0.519072146808E+03    0.19555E-01   -0.20100E-01  7348   0.425E+00    0.118E+00
DAV:   4    -0.519066264892E+03    0.58819E-02   -0.62682E-02  7576   0.224E+00    0.757E-01
DAV:   5    -0.519065197822E+03    0.10671E-02   -0.15393E-02  5476   0.104E+00    0.545E-01
DAV:   6    -0.519064730561E+03    0.46726E-03   -0.37353E-03  3744   0.692E-01    0.403E-01
DAV:   7    -0.519064682398E+03    0.48163E-04   -0.37413E-03  3640   0.574E-01    0.321E-01
DAV:   8    -0.519064854827E+03   -0.17243E-03   -0.23452E-03  3348   0.598E-01    0.269E-01
DAV:   9    -0.519065271507E+03   -0.41668E-03   -0.37770E-03  3520   0.540E-01    0.239E-01
DAV:  10    -0.519065657558E+03   -0.38605E-03   -0.23631E-03  3236   0.547E-01    0.215E-01
DAV:  11    -0.519065985876E+03   -0.32832E-03   -0.18473E-03  3012   0.498E-01    0.198E-01
DAV:  12    -0.519066256561E+03   -0.27068E-03   -0.13471E-03  2884   0.511E-01    0.184E-01
DAV:  13    -0.519066495087E+03   -0.23853E-03   -0.12974E-03  2828   0.464E-01    0.169E-01
DAV:  14    -0.519066721243E+03   -0.22616E-03   -0.13181E-03  2808   0.467E-01
   1 F= -.51906672E+03 E0= -.51906672E+03  d E =-.242622E-22  mag=    64.0000
```

```
* Integrated atomic properties
# Integrable properties 1 to 4
# Id   cp   ncp   Name  Z   mult     Volume            Pop             Lap          electrons
  1    1    1      C    6   --   3.67288340E+01  4.15906370E+00  1.01466536E-01  2.17288267E+00
  2    2    2      C    6   --   3.68492523E+01  4.17659532E+00  4.69197743E-02  2.18701762E+00
  3    3    2      C    6   --   3.68492541E+01  4.17659548E+00  4.69199999E-02  2.18701771E+00
  4    4    1      C    6   --   3.67288328E+01  4.15906360E+00  1.01466549E-01  2.17288257E+00
  5    5    3      C    6   --   3.71689703E+01  4.20168833E+00 -4.17069803E-02  2.19761932E+00
  6    6    4      C    6   --   3.71047498E+01  4.23653200E+00 -1.94745960E-02  2.19620661E+00
  7    7    4      C    6   --   3.71047524E+01  4.23653219E+00 -1.94745641E-02  2.19620677E+00
  8    8    3      C    6   --   3.71689691E+01  4.20168821E+00 -4.17067918E-02  2.19761934E+00
  9    9    5      N    7   --   8.66076098E+01  8.65059059E+00  6.76417884E-02  6.62187951E+00
  10   10   6      N    7   --   8.63596854E+01  8.59961552E+00 -2.16460470E-01  6.62285232E+00
  11   11   7      N    7   --   8.66536801E+01  8.59503645E+00  6.37571367E-01  6.62710560E+00
  12   12   8      N    7   --   8.67572307E+01  8.64275514E+00  9.98901270E-01  6.63448208E+00
  13   13   8      N    7   --   8.67572321E+01  8.64275521E+00  9.98901753E-01  6.63448209E+00
  14   14   7      N    7   --   8.66536673E+01  8.59503630E+00  6.37586234E-01  6.62710553E+00
  15   15   6      N    7   --   8.63596852E+01  8.59961550E+00 -2.16458624E-01  6.62285183E+00
  16   16   5      N    7   --   8.66076038E+01  8.65059031E+00  6.76456293E-02  6.62187913E+00
  17   17   9      N    7   --   8.71870403E+01  8.59905165E+00 -2.07630807E-01  6.61642151E+00
  18   18   10     N    7   --   8.69897122E+01  8.70208451E+00 -2.39304272E-02  6.61757483E+00
  19   19   11     N    7   --   8.68182008E+01  8.59740693E+00  3.59718705E-01  6.61657239E+00
  20   20   12     N    7   --   8.77112588E+01  8.68547430E+00  1.84863488E-01  6.61836243E+00
  21   21   12     N    7   --   8.77112570E+01  8.68547414E+00  1.84866055E-01  6.61836237E+00
  22   22   11     N    7   --   8.68182030E+01  8.59740751E+00  3.59727497E-01  6.61657326E+00
  23   23   10     N    7   --   8.69897190E+01  8.70208432E+00 -2.39350873E-02  6.61757409E+00
  24   24   9      N    7   --   8.71870392E+01  8.59905155E+00 -2.07630876E-01  6.61642133E+00
  25   25   13     O    8   --   7.32964265E+01  9.38843739E+00  3.56297914E-01  7.42124165E+00
  26   26   14     O    8   --   7.27146238E+01  9.49508118E+00 -7.94353551E-01  7.41450612E+00
  27   27   14     O    8   --   7.27146237E+01  9.49508091E+00 -7.94342694E-01  7.41450559E+00
  28   28   13     O    8   --   7.32964151E+01  9.38843731E+00  3.56307333E-01  7.42124144E+00
  29   29   15     O    8   --   7.27268025E+01  9.39613696E+00  1.31792430E+00  7.40721014E+00
  30   30   16     O    8   --   7.42391275E+01  9.39963424E+00 -5.38414522E-01  7.42701376E+00
  31   31   16     O    8   --   7.42391344E+01  9.39963407E+00 -5.38432261E-01  7.42701331E+00
  32   32   15     O    8   --   7.27267948E+01  9.39613710E+00  1.31791710E+00  7.40721060E+00
  33   33   17     Fe   26  --   6.04930330E+01  2.39398456E+01  2.44499248E+00  1.45869525E+01
  34   34   18     Fe   26  --   6.03551595E+01  5.61480666E+01 -4.25986968E+00  1.45789570E+01
  35   35   19     Fe   26  --   6.11744214E+01  3.11072632E+01 -1.41837429E+00  1.45721982E+01
  36   36   20     Fe   26  --   6.05713563E+01  2.47950874E+01 -4.32693272E-01  1.45813114E+01
  37   37   20     Fe   26  --   6.05713667E+01  2.47950899E+01 -4.32686797E-01  1.45813115E+01
  38   38   21     Fe   26  --   5.89919961E+01  2.69528080E+01  8.00269773E-02  1.45883138E+01
  39   39   19     Fe   26  --   6.11744041E+01  3.11072610E+01 -1.41837000E+00  1.45721978E+01
  40   40   17     Fe   26  --   6.04930120E+01  2.39398426E+01  2.44498426E+00  1.45869520E+01
  41   41   22     Fe   26  --   5.99871598E+01  2.37478311E+01  5.72692698E-03  1.45606097E+01
  42   42   23     Fe   26  --   5.84350563E+01  5.61390657E+01 -7.85894790E-01  1.45698235E+01
  43   43   24     Fe   26  --   6.17392178E+01  2.57493987E+01  3.26223773E-01  1.45684529E+01
  44   44   25     Fe   26  --   6.07219725E+01  2.54674824E+01 -7.12388450E-01  1.45688292E+01
  45   45   25     Fe   26  --   6.07219338E+01  2.54674673E+01 -7.12389863E-01  1.45688243E+01
  46   46   21     Fe   26  --   5.89920069E+01  2.69528097E+01  8.00273989E-02  1.45883143E+01
  47   47   24     Fe   26  --   6.17392146E+01  2.57493962E+01  3.26223240E-01  1.45684524E+01
  48   48   22     Fe   26  --   5.99871065E+01  2.37478204E+01  5.77103936E-03  1.45606091E+01
------------------------------------------------------------------------------------------------
  Sum                            3.23797481E+03  7.22856903E+02 -4.21440287E-11  4.16000005E+02
```

The error bar is the root of the sum of the squares of the two changes in each element's mean. It covers the settings and the choice between these two functionals, and not the choice of how to divide space.

| Element | First run (e) | Lighter settings (e) | HSE06 (e) | ± |
| --- | --- | --- | --- | --- |
| Fe | +1.437 | +1.440 | +1.425 | 0.016 |
| C | +1.788 | +1.796 | +1.812 | 0.017 |
| N | -1.621 | -1.626 | -1.622 | 0.006 |
| O | -1.421 | -1.426 | -1.417 | 0.009 |

Hirshfeld's rule divides space otherwise. It shares the density at each point among the atoms in proportion to their free, neutral densities, and usually gives smaller charges. Here it was applied to the smooth valence density of the first run.

```
* Integrated atomic properties
# Integrable properties 1 to 4
# Id   cp   ncp   Name  Z   mult     Volume            Pop             Lap          electrons
  1    1    1      C    6   --   6.50187719E+01  5.84949260E+00  1.12984210E+00  3.85114549E+00
  2    2    2      C    6   --   6.49797710E+01  5.84354032E+00  1.13373789E+00  3.84956785E+00
  3    3    2      C    6   --   6.49797710E+01  5.84354032E+00  1.13373789E+00  3.84956785E+00
  4    4    1      C    6   --   6.50187719E+01  5.84949260E+00  1.12984210E+00  3.85114549E+00
  5    5    3      C    6   --   6.52106935E+01  5.83796600E+00  1.12996192E+00  3.85187450E+00
  6    6    4      C    6   --   6.50758803E+01  5.84413265E+00  1.12419780E+00  3.85315441E+00
  7    7    4      C    6   --   6.50758803E+01  5.84413265E+00  1.12419780E+00  3.85315441E+00
  8    8    3      C    6   --   6.52106935E+01  5.83796600E+00  1.12996192E+00  3.85187450E+00
  9    9    5      N    7   --   5.33484365E+01  7.21322352E+00 -1.56814844E+00  5.22463813E+00
  10   10   6      N    7   --   5.30865827E+01  7.25866002E+00 -1.61353202E+00  5.22704049E+00
  11   11   7      N    7   --   5.32969355E+01  7.21717079E+00 -1.59863569E+00  5.22867974E+00
  12   12   8      N    7   --   5.33362799E+01  7.22500080E+00 -1.56882866E+00  5.22659961E+00
  13   13   8      N    7   --   5.33362799E+01  7.22500080E+00 -1.56882866E+00  5.22659961E+00
  14   14   7      N    7   --   5.32969355E+01  7.21717079E+00 -1.59863569E+00  5.22867974E+00
  15   15   6      N    7   --   5.30865827E+01  7.25866002E+00 -1.61353202E+00  5.22704049E+00
  16   16   5      N    7   --   5.33484365E+01  7.21322352E+00 -1.56814844E+00  5.22463813E+00
  17   17   9      N    7   --   5.37168813E+01  7.23490405E+00 -1.61324425E+00  5.23004298E+00
  18   18   10     N    7   --   5.34599102E+01  7.21473690E+00 -1.57144605E+00  5.22457361E+00
  19   19   11     N    7   --   5.33586040E+01  7.24788830E+00 -1.58488918E+00  5.22476085E+00
  20   20   12     N    7   --   5.39084892E+01  7.23348547E+00 -1.61726067E+00  5.22884099E+00
  21   21   12     N    7   --   5.39084892E+01  7.23348547E+00 -1.61726067E+00  5.22884099E+00
  22   22   11     N    7   --   5.33586040E+01  7.24788830E+00 -1.58488918E+00  5.22476085E+00
  23   23   10     N    7   --   5.34599102E+01  7.21473690E+00 -1.57144605E+00  5.22457361E+00
  24   24   9      N    7   --   5.37168813E+01  7.23490405E+00 -1.61324425E+00  5.23004298E+00
  25   25   13     O    8   --   4.45141043E+01  8.26664934E+00 -2.76317735E+00  6.28911116E+00
  26   26   14     O    8   --   4.44301868E+01  8.28720828E+00 -2.72733113E+00  6.29146417E+00
  27   27   14     O    8   --   4.44301868E+01  8.28720828E+00 -2.72733113E+00  6.29146417E+00
  28   28   13     O    8   --   4.45141043E+01  8.26664934E+00 -2.76317735E+00  6.28911116E+00
  29   29   15     O    8   --   4.46207982E+01  8.28153784E+00 -2.71554253E+00  6.29546530E+00
  30   30   16     O    8   --   4.48550350E+01  8.33172678E+00 -2.75645114E+00  6.29389908E+00
  31   31   16     O    8   --   4.48550350E+01  8.33172678E+00 -2.75645114E+00  6.29389908E+00
  32   32   15     O    8   --   4.46207982E+01  8.28153784E+00 -2.71554253E+00  6.29546530E+00
  33   33   17     Fe   26  --   9.30981419E+01  2.49333799E+01  2.40881531E+00  1.56944509E+01
  34   34   18     Fe   26  --   8.87814684E+01  4.38360609E+01  2.55395308E+00  1.56983169E+01
  35   35   19     Fe   26  --   9.94277602E+01  2.62208612E+01  2.03776301E+00  1.56922291E+01
  36   36   20     Fe   26  --   9.39943846E+01  2.52161969E+01  2.42339614E+00  1.57002547E+01
  37   37   20     Fe   26  --   9.39943846E+01  2.52161969E+01  2.42339614E+00  1.57002547E+01
  38   38   21     Fe   26  --   8.76197868E+01  2.93799344E+01  2.75806609E+00  1.57182739E+01
  39   39   19     Fe   26  --   9.94277602E+01  2.62208612E+01  2.03776301E+00  1.56922291E+01
  40   40   17     Fe   26  --   9.30981419E+01  2.49333799E+01  2.40881531E+00  1.56944509E+01
  41   41   22     Fe   26  --   9.44106882E+01  2.49641498E+01  2.46940010E+00  1.57029721E+01
  42   42   23     Fe   26  --   8.76291271E+01  4.38632901E+01  2.62847660E+00  1.57245065E+01
  43   43   24     Fe   26  --   1.00899376E+02  2.52723160E+01  2.06871067E+00  1.56922253E+01
  44   44   25     Fe   26  --   9.51146069E+01  2.47440614E+01  2.42338126E+00  1.56973243E+01
  45   45   25     Fe   26  --   9.51146069E+01  2.47440614E+01  2.42338126E+00  1.56973243E+01
  46   46   21     Fe   26  --   8.76197868E+01  2.93799344E+01  2.75806609E+00  1.57182739E+01
  47   47   24     Fe   26  --   1.00899376E+02  2.52723160E+01  2.06871067E+00  1.56922253E+01
  48   48   22     Fe   26  --   9.44106882E+01  2.49641498E+01  2.46940010E+00  1.57029721E+01
------------------------------------------------------------------------------------------------
  Sum                            3.23797481E+03  6.77935797E+02  3.91911836E-10  4.16000001E+02
```

critic2 took 16.6 s, reading the grids included, with 16 threads (AMD EPYC).

| Element | Valence | Mean N | Hirshfeld charge (e) | Bader charge (e) |
| --- | --- | --- | --- | --- |
| Fe | 16 | 15.701 | +0.299 | +1.437 |
| C | 4 | 3.851 | +0.149 | +1.788 |
| N | 5 | 5.227 | -0.227 | -1.621 |
| O | 6 | 6.293 | -0.292 | -1.421 |

The nominal charges are oxidation states that were assumed with the composition, and not calculated, so they need not be this structure's. Against them the mean Bader charges are Fe +1.44 for +2 (72%), C +1.79 for +4 (45%), N -1.62 for -3 (54%) and O -1.42 for -2 (71%).

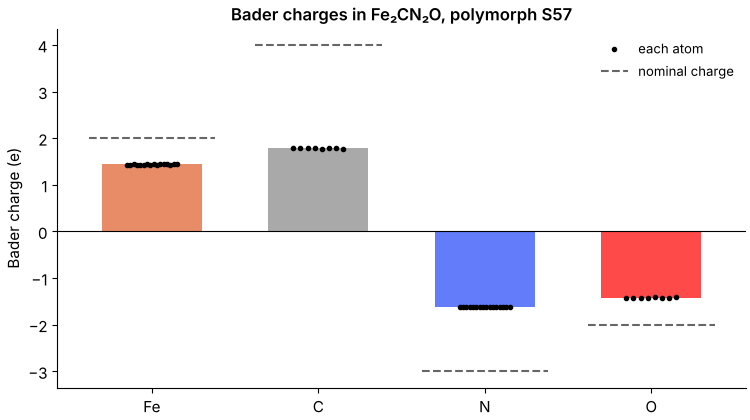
The Bader charge of each atom (dots) and each element's mean (bars), with the assumed nominal charges (dashed).

Neighbours are pairs with no third atom in the sphere that they span, and within 1.2 times either atom's nearest distance, with each distance scaled by the two covalent radii. A contact with under a fifth of the density of the densest one between the same elements is left out, as is one whose line dips twice. Along each pair's straight line the density of all electrons was interpolated, and its least value found. That lies close to the bond critical point of an unbent bond. It is low where closed shells touch, and higher where electrons are shared. Its place divides the distance into two radii.

| Pair | Distance (Å) | In the cell | Least density (e/Å³) | First radius (Å) | Second radius (Å) |
| --- | --- | --- | --- | --- | --- |
| C1–N4 | 1.223 | 2 | 2.876 | 0.43 | 0.79 |
| C2–N1 | 1.223 | 2 | 2.881 | 0.43 | 0.79 |
| C4–N6 | 1.224 | 2 | 2.877 | 0.43 | 0.80 |
| C3–N7 | 1.225 | 2 | 2.869 | 0.42 | 0.81 |
| C3–N8 | 1.226 | 2 | 2.873 | 0.43 | 0.80 |
| C4–N5 | 1.226 | 2 | 2.875 | 0.43 | 0.80 |
| C1–N3 | 1.227 | 2 | 2.865 | 0.43 | 0.80 |
| C2–N2 | 1.227 | 2 | 2.865 | 0.43 | 0.80 |
| Fe9–N6 | 2.079 | 2 | 0.500 | 1.02 | 1.06 |
| Fe6–N7 | 2.091 | 2 | 0.488 | 1.02 | 1.07 |
| Fe8–N5 | 2.098 | 2 | 0.488 | 1.03 | 1.07 |
| Fe8–N8 | 2.100 | 2 | 0.486 | 1.03 | 1.07 |
| Fe3–N4 | 2.108 | 2 | 0.467 | 1.01 | 1.10 |
| Fe3–N1 | 2.117 | 2 | 0.456 | 1.02 | 1.10 |
| Fe1–N2 | 2.119 | 2 | 0.464 | 1.02 | 1.10 |
| Fe4–N3 | 2.129 | 2 | 0.453 | 1.02 | 1.11 |
| Fe6–N3 | 2.144 | 2 | 0.426 | 1.03 | 1.11 |
| Fe9–N7 | 2.144 | 2 | 0.422 | 1.03 | 1.11 |
| Fe8–N1 | 2.151 | 2 | 0.414 | 1.03 | 1.12 |
| Fe8–N4 | 2.156 | 2 | 0.410 | 1.03 | 1.12 |
| Fe3–N4 | 2.158 | 2 | 0.408 | 1.04 | 1.12 |
| Fe4–N2 | 2.160 | 2 | 0.407 | 1.04 | 1.12 |
| Fe3–N1 | 2.161 | 2 | 0.404 | 1.04 | 1.12 |
| Fe9–N2 | 2.167 | 2 | 0.407 | 1.04 | 1.13 |
| Fe6–N6 | 2.176 | 2 | 0.391 | 1.04 | 1.13 |
| Fe3–N5 | 2.181 | 2 | 0.396 | 1.05 | 1.13 |
| Fe1–N3 | 2.186 | 2 | 0.384 | 1.05 | 1.14 |
| Fe4–N6 | 2.190 | 2 | 0.378 | 1.05 | 1.14 |
| Fe3–N8 | 2.193 | 2 | 0.385 | 1.05 | 1.14 |
| Fe1–N7 | 2.204 | 2 | 0.366 | 1.06 | 1.15 |
| Fe8–N8 | 2.210 | 2 | 0.364 | 1.06 | 1.15 |
| Fe8–N5 | 2.213 | 2 | 0.361 | 1.06 | 1.15 |
| Fe5–O3 | 2.025 | 2 | 0.539 | 0.99 | 1.03 |
| Fe1–O2 | 2.082 | 2 | 0.472 | 1.02 | 1.06 |
| Fe7–O4 | 2.090 | 2 | 0.460 | 1.02 | 1.07 |
| Fe6–O1 | 2.094 | 2 | 0.448 | 1.03 | 1.07 |
| Fe7–O2 | 2.108 | 2 | 0.428 | 1.03 | 1.08 |
| Fe2–O4 | 2.112 | 2 | 0.442 | 1.03 | 1.08 |
| Fe6–O3 | 2.112 | 2 | 0.426 | 1.03 | 1.08 |
| Fe4–O1 | 2.124 | 2 | 0.428 | 1.04 | 1.08 |
| Fe5–O1 | 2.130 | 2 | 0.412 | 1.04 | 1.09 |
| Fe5–O2 | 2.130 | 2 | 0.409 | 1.04 | 1.09 |
| Fe5–O1 | 2.141 | 2 | 0.407 | 1.03 | 1.11 |
| Fe4–O4 | 2.151 | 2 | 0.388 | 1.03 | 1.12 |
| Fe9–O2 | 2.153 | 2 | 0.394 | 1.03 | 1.12 |
| Fe2–O1 | 2.163 | 2 | 0.377 | 1.04 | 1.12 |
| Fe1–O3 | 2.165 | 2 | 0.388 | 1.04 | 1.13 |
| Fe9–O3 | 2.166 | 2 | 0.377 | 1.04 | 1.13 |
| Fe4–O2 | 2.185 | 2 | 0.361 | 1.05 | 1.14 |
| Fe7–O3 | 2.187 | 2 | 0.359 | 1.05 | 1.14 |
| Fe9–O4 | 2.187 | 2 | 0.361 | 1.05 | 1.14 |
| Fe5–O4 | 2.194 | 2 | 0.352 | 1.05 | 1.14 |
| Fe6–O4 | 2.210 | 2 | 0.341 | 1.06 | 1.15 |
| Fe2–O2 | 2.215 | 2 | 0.338 | 1.06 | 1.15 |
| Fe1–O1 | 2.234 | 2 | 0.328 | 1.07 | 1.16 |
| Fe5–O3 | 2.257 | 2 | 0.300 | 1.08 | 1.17 |
| Fe1–Fe5 | 2.662 | 2 | 0.206 | 1.41 | 1.25 |
| Fe4–Fe5 | 2.759 | 2 | 0.174 | 1.30 | 1.46 |
| Fe1–Fe7 | 2.903 | 2 | 0.151 | 1.39 | 1.51 |
| Fe1–Fe2 | 2.910 | 2 | 0.141 | 1.40 | 1.51 |
| Fe2–Fe4 | 2.913 | 2 | 0.142 | 1.37 | 1.54 |
| Fe5–Fe9 | 2.928 | 2 | 0.143 | 1.43 | 1.49 |
| Fe3–Fe8 | 2.951 | 2 | 0.147 | 1.39 | 1.56 |
| Fe6–Fe7 | 2.959 | 2 | 0.136 | 1.54 | 1.42 |
| Fe3–Fe3 | 2.992 | 1 | 0.144 | 1.50 | 1.50 |
| Fe7–Fe9 | 3.009 | 2 | 0.132 | 1.50 | 1.50 |

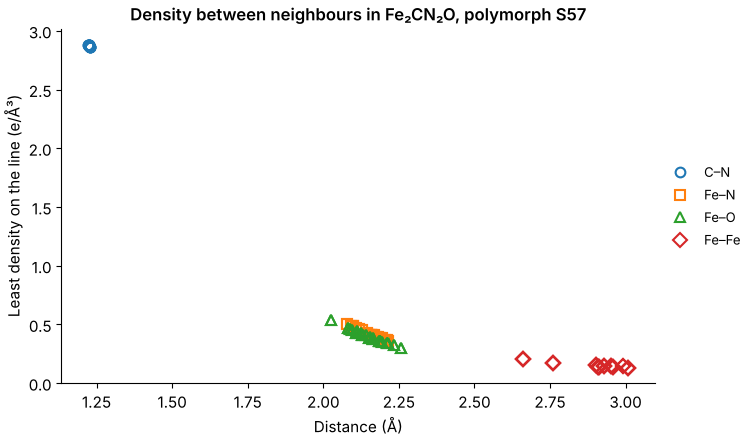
The least electron density on the straight line between each pair of neighbours, against their distance.

This is the density in e/Å³ along the densest contact of each pair of elements, against the share of the way from the first atom to the second.

| Share | C–N, 1.22 Å | Fe–N, 2.08 Å | Fe–O, 2.02 Å | Fe–Fe, 2.66 Å |
| --- | --- | --- | --- | --- |
| 0.15 | 16.9 | 23.7 | 24.7 | 17.3 |
| 0.20 | 6.27 | 13.6 | 14.7 | 7.03 |
| 0.25 | 3.58 | 6.5 | 7.24 | 2.75 |
| 0.30 | 2.96 | 2.95 | 3.35 | 1.19 |
| 0.35 | 2.88 | 1.4 | 1.59 | 0.593 |
| 0.40 | 2.93 | 0.763 | 0.859 | 0.351 |
| 0.45 | 3.01 | 0.536 | 0.587 | 0.25 |
| 0.50 | 3.12 | 0.504 | 0.542 | 0.211 |
| 0.55 | 3.25 | 0.589 | 0.637 | 0.21 |
| 0.60 | 3.41 | 0.779 | 0.867 | 0.255 |
| 0.65 | 3.59 | 1.1 | 1.28 | 0.406 |
| 0.70 | 3.84 | 1.57 | 1.94 | 0.843 |
| 0.75 | 4.33 | 2.23 | 2.98 | 2.12 |
| 0.80 | 6.29 | 3.07 | 4.48 | 5.8 |
| 0.85 | 15.6 | 4.17 | 6.4 | 14.8 |

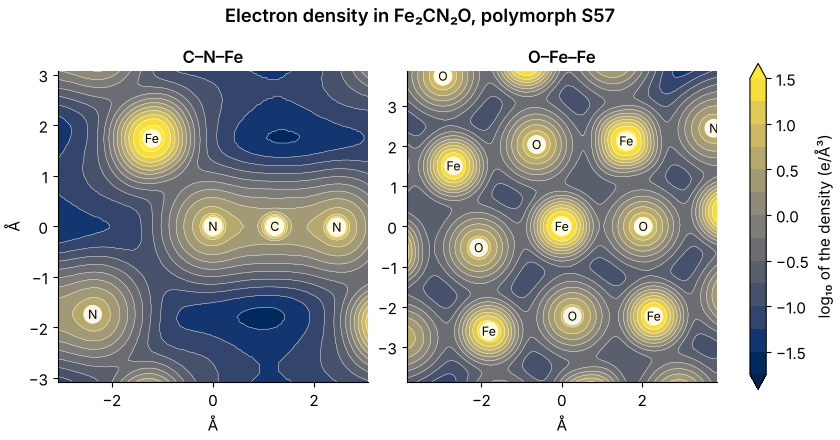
The density of all electrons in planes through C–N–Fe and O–Fe–Fe, with contours a quarter of a decade apart. Atoms within 0.35 Å of a plane are labelled.

The electron localisation function, ELF, is near 1 where electrons pair, 0.5 in a uniform gas, and near 0 between closed shells. It was found from the smooth valence orbitals, as the mean of the two spins', on a grid of 32×40×90 points, so it is only qualitative near a nucleus, and means nothing inside the cores. These are its values along the same lines.

| Share | C–N | Fe–N | Fe–O | Fe–Fe |
| --- | --- | --- | --- | --- |
| 0.25 | 0.49 | 0.61 | 0.66 | 0.60 |
| 0.30 | 0.69 | 0.45 | 0.53 | 0.51 |
| 0.35 | 0.81 | 0.25 | 0.31 | 0.41 |
| 0.40 | 0.86 | 0.13 | 0.15 | 0.32 |
| 0.45 | 0.87 | 0.11 | 0.11 | 0.24 |
| 0.50 | 0.86 | 0.24 | 0.21 | 0.17 |
| 0.55 | 0.85 | 0.50 | 0.42 | 0.11 |
| 0.60 | 0.80 | 0.72 | 0.65 | 0.09 |
| 0.65 | 0.72 | 0.84 | 0.79 | 0.11 |
| 0.70 | 0.60 | 0.87 | 0.83 | 0.18 |
| 0.75 | 0.44 | 0.85 | 0.82 | 0.35 |

| Pair | Mean ELF where the density is least |
| --- | --- |
| C–N | 0.81 |
| Fe–N | 0.16 |
| Fe–O | 0.12 |
| Fe–Fe | 0.09 |

Its maxima above 0.6 that lie over 0.45 Å from every nucleus mark bonding pairs, lone pairs, or the closed outer shell of an anion or a cation. One this close to a heavy atom can lie inside its core. In a void with almost no density the function is unreliable. Those over 0.5 Å beyond the nearest atom's covalent radius aren't listed. This is the highest beside each site.

| Nearest site | ELF | Fractional position | Distance (Å) | Next nearest | Its distance (Å) |
| --- | --- | --- | --- | --- | --- |
| N8 | 0.87 | 0.375 0.950 0.944 | 0.62 | Fe8 | 1.60 |
| N5 | 0.87 | 0.875 0.075 0.944 | 0.62 | Fe8 | 1.60 |
| N7 | 0.87 | 0.469 0.125 0.278 | 0.66 | Fe1 | 1.55 |
| N3 | 0.87 | 0.375 0.450 0.711 | 0.65 | Fe4 | 1.49 |
| C2 | 0.87 | 0.938 0.675 0.789 | 0.58 | N2 | 0.66 |
| N2 | 0.87 | 0.125 0.300 0.289 | 0.65 | Fe1 | 1.48 |
| N6 | 0.87 | 0.000 0.725 0.278 | 0.67 | Fe4 | 1.53 |
| C4 | 0.87 | 0.062 0.850 0.122 | 0.60 | N5 | 0.63 |
| C1 | 0.87 | 0.438 0.425 0.789 | 0.57 | N3 | 0.67 |
| N4 | 0.87 | 0.531 0.400 0.933 | 0.61 | Fe3 | 1.56 |
| N1 | 0.87 | 0.031 0.650 0.933 | 0.61 | Fe3 | 1.57 |
| O1 | 0.84 | 0.188 0.625 0.389 | 0.60 | Fe6 | 1.56 |
| O2 | 0.84 | 0.625 0.275 0.378 | 0.61 | Fe1 | 1.58 |
| O3 | 0.84 | 0.125 0.975 0.456 | 0.59 | Fe5 | 1.75 |
| O4 | 0.84 | 0.281 0.175 0.611 | 0.60 | Fe9 | 1.62 |
| Fe4 | 0.69 | 0.094 0.450 0.689 | 0.46 | N2 | 1.87 |
| Fe5 | 0.69 | 0.062 0.775 0.511 | 0.45 | O2 | 1.82 |
| Fe7 | 0.69 | 0.562 0.050 0.500 | 0.46 | O2 | 1.77 |
| Fe8 | 0.69 | 0.812 0.875 0.978 | 0.46 | N1 | 1.89 |
| Fe9 | 0.69 | 0.094 0.025 0.656 | 0.47 | O3 | 1.87 |
| Fe2 | 0.69 | 0.562 0.450 0.500 | 0.46 | O2 | 1.88 |
| Fe3 | 0.68 | 0.688 0.350 0.989 | 0.46 | N4 | 1.80 |

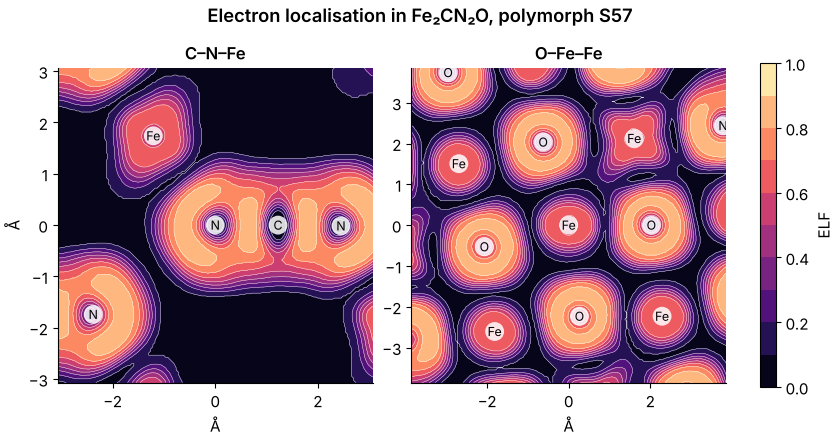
The electron localisation function of the valence electrons in planes through C–N–Fe and O–Fe–Fe. Atoms within 0.35 Å of a plane are labelled, and values inside their cores mean nothing. Any specks or ragged edges where the density is low are numerical noise.

VASP averages an electron's electrostatic energy in the smooth density over a small sphere round each nucleus. Between atoms of one element, a lower energy tends to bind the core electrons more tightly. It isn't a core level, which also feels exchange and correlation, and the true shape of the atom's own shells inside its sphere. So calculated core levels can split by more or less. These are VASP's values in eV, with the atoms in order of atomic number.

```
 average (electrostatic) potential at core
       1-117.0952       2-117.1360       3-117.1360       4-117.0952       5-117.1084
       6-117.0768       7-117.0768       8-117.1084       9-119.8112      10-119.7469
      11-119.6854      12-119.7957      13-119.7957      14-119.6854      15-119.7469
      16-119.8112      17-119.6625      18-119.7430      19-119.7702      20-119.7017
      21-119.7017      22-119.7702      23-119.7430      24-119.6625      25-117.5641
      26-117.3943      27-117.3943      28-117.5641      29-117.1836      30-117.3972
      31-117.3972      32-117.1836      33 -89.0297      34 -88.9819      35 -88.9102
      36 -88.8509      37 -88.8509      38 -88.7292      39 -88.9102      40 -89.0297
      41 -88.6919      42 -88.5127      43 -88.8043      44 -88.7075      45 -88.7075
      46 -88.7292      47 -88.8043      48 -88.6919
```

| Site | Energy at the core (eV) | Below the element's mean (eV) | Madelung potential of the Bader charges (V) | Of the nominal charges (V) |
| --- | --- | --- | --- | --- |
| Fe1 | -89.030 | +0.22 | -16.87 | -26.76 |
| Fe2 | -88.982 | +0.17 | -17.14 | -27.76 |
| Fe3 | -88.910 | +0.10 | -17.40 | -26.30 |
| Fe4 | -88.851 | +0.04 | -17.28 | -27.15 |
| Fe5 | -88.729 | -0.08 | -17.51 | -28.43 |
| Fe6 | -88.692 | -0.12 | -18.03 | -27.96 |
| Fe7 | -88.513 | -0.30 | -18.08 | -29.09 |
| Fe8 | -88.804 | 0.00 | -17.59 | -26.43 |
| Fe9 | -88.707 | -0.10 | -17.63 | -27.39 |
| C1 | -117.095 | -0.01 | -27.31 | -53.18 |
| C2 | -117.136 | +0.03 | -27.23 | -53.13 |
| C3 | -117.108 | 0.00 | -27.13 | -53.26 |
| C4 | -117.077 | -0.03 | -27.32 | -53.33 |
| N1 | -119.811 | +0.07 | +23.72 | +47.13 |
| N2 | -119.747 | +0.01 | +23.50 | +46.48 |
| N3 | -119.685 | -0.05 | +23.32 | +46.12 |
| N4 | -119.796 | +0.06 | +23.82 | +47.27 |
| N5 | -119.662 | -0.08 | +23.09 | +45.98 |
| N6 | -119.743 | 0.00 | +23.50 | +46.69 |
| N7 | -119.770 | +0.03 | +23.48 | +46.72 |
| N8 | -119.702 | -0.04 | +23.04 | +46.13 |
| O1 | -117.564 | +0.18 | +15.89 | +18.70 |
| O2 | -117.394 | +0.01 | +15.81 | +18.65 |
| O3 | -117.184 | -0.20 | +15.36 | +18.01 |
| O4 | -117.397 | +0.01 | +15.67 | +18.22 |

The Madelung potentials are Ewald sums over point charges at the other nuclei. A higher one binds electrons more tightly, but it leaves out the atom's own charge and the shapes of its neighbours, so it need not follow small shifts. Their energy, E = ½ Σ qV, is -16.44 eV per atom with the Bader charges and -53.21 with the nominal ones.

## Optical properties of Fe2CN2O in polymorph S57

It is one ordered structure, in space group P-1.

#### Set-up

The cell has 48 atoms, and these vectors in Å, which fix the axes x, y and z and all fractional coordinates: a₁ = (5.3790, 0.0000, 0.0000); a₂ = (0.0586, 6.2274, 0.0000); a₃ = (0.9316, 1.5786, 14.3241). The ground state is that of r²SCAN+rVV10 in VASP, at 600 eV on a 3×3×2 mesh, with 416 valence electrons. A Hubbard U − J of 3.9 eV on the d shell of Fe is added, as calculated in VASP for this composition, chosen within the range tried to match HSE06's gap, and the structure is kept as it was relaxed, without a U and with the relaxation's own spins. The spins are parallel, as in the relaxation, which need not be the lowest order.

```
       N       E                     dE             d eps       ncg     rms          rms(c)
DAV:   1     0.158421534152E+05    0.15842E+05   -0.14150E+05 13080   0.400E+03
DAV:   2     0.494522638295E+04   -0.10897E+05   -0.10012E+05 12632   0.138E+03
DAV:   3     0.843600800814E+03   -0.41016E+04   -0.38408E+04 18720   0.114E+03
DAV:   4    -0.241838265790E+03   -0.10854E+04   -0.94955E+03 21104   0.735E+02
DAV:   5    -0.586757664173E+03   -0.34492E+03   -0.29747E+03 21968   0.505E+02
DAV:   6    -0.682999733329E+03   -0.96242E+02   -0.91086E+02 22688   0.267E+02    0.766E+01
DAV:   7    -0.497084841457E+03    0.18591E+03   -0.45628E+02 22456   0.264E+02    0.315E+01
DAV:   8    -0.496931719999E+03    0.15312E+00   -0.11840E+02 22720   0.109E+02    0.243E+01
DAV:   9    -0.498486537546E+03   -0.15548E+01   -0.38070E+01 22712   0.700E+01    0.220E+01
DAV:  10    -0.499131066733E+03   -0.64453E+00   -0.11943E+01 21912   0.403E+01    0.199E+01
DAV:  11    -0.501110511353E+03   -0.19794E+01   -0.52886E+00 19096   0.449E+01    0.159E+01
DAV:  12    -0.504494117783E+03   -0.33836E+01   -0.49518E+00 20136   0.487E+01    0.103E+01
DAV:  13    -0.506636447032E+03   -0.21423E+01   -0.30668E+00 21688   0.241E+01    0.781E+00
DAV:  14    -0.508115615366E+03   -0.14792E+01   -0.18491E+00 22400   0.270E+01    0.400E+00
DAV:  15    -0.508467813856E+03   -0.35220E+00   -0.95579E-01 21760   0.142E+01    0.221E+00
DAV:  16    -0.508617014633E+03   -0.14920E+00   -0.27117E-01 19576   0.139E+01    0.129E+00
DAV:  17    -0.508673412638E+03   -0.56398E-01   -0.12015E-01 22552   0.386E+00    0.982E-01
DAV:  18    -0.508708818784E+03   -0.35406E-01   -0.32851E-02 21896   0.234E+00    0.733E-01
DAV:  19    -0.508730393772E+03   -0.21575E-01   -0.22532E-02 21888   0.243E+00    0.551E-01
DAV:  20    -0.508748871764E+03   -0.18478E-01   -0.18442E-02 22688   0.213E+00    0.439E-01
DAV:  21    -0.508761286429E+03   -0.12415E-01   -0.12535E-02 22712   0.166E+00    0.396E-01
DAV:  22    -0.508773394168E+03   -0.12108E-01   -0.91700E-03 22640   0.167E+00    0.368E-01
DAV:  23    -0.508788083048E+03   -0.14689E-01   -0.13458E-02 22272   0.206E+00    0.350E-01
DAV:  24    -0.508800242864E+03   -0.12160E-01   -0.13447E-02 22648   0.190E+00    0.329E-01
DAV:  25    -0.508819049792E+03   -0.18807E-01   -0.24301E-02 22280   0.333E+00    0.308E-01
DAV:  26    -0.508830149606E+03   -0.11100E-01   -0.21723E-02 22712   0.194E+00    0.279E-01
DAV:  27    -0.508842351818E+03   -0.12202E-01   -0.13575E-02 21896   0.235E+00    0.256E-01
DAV:  28    -0.508859720952E+03   -0.17369E-01   -0.49754E-02 22240   0.470E+00    0.256E-01
DAV:  29    -0.508866867642E+03   -0.71467E-02   -0.27248E-02 22544   0.132E+00    0.211E-01
DAV:  30    -0.508876392502E+03   -0.95249E-02   -0.21564E-02 22280   0.305E+00    0.188E-01
DAV:  31    -0.508883400830E+03   -0.70083E-02   -0.23279E-02 22696   0.224E+00    0.166E-01
DAV:  32    -0.508888293765E+03   -0.48929E-02   -0.12770E-02 22032   0.223E+00    0.168E-01
DAV:  33    -0.508890363944E+03   -0.20702E-02   -0.86887E-03 22456   0.991E-01    0.143E-01
DAV:  34    -0.508893169192E+03   -0.28052E-02   -0.49892E-03 21584   0.144E+00    0.131E-01
DAV:  35    -0.508894297244E+03   -0.11281E-02   -0.32458E-03 21832   0.498E-01    0.131E-01
DAV:  36    -0.508893955974E+03    0.34127E-03   -0.62600E-04 18712   0.432E-01    0.136E-01
DAV:  37    -0.508893124523E+03    0.83145E-03   -0.20743E-04 13240   0.362E-01    0.148E-01
DAV:  38    -0.508897681801E+03   -0.45573E-02   -0.99171E-03 22216   0.286E+00    0.182E-01
DAV:  39    -0.508900292079E+03   -0.26103E-02   -0.11376E-02 22696   0.127E+00    0.186E-01
DAV:  40    -0.508901615216E+03   -0.13231E-02   -0.20629E-03 20016   0.817E-01    0.182E-01
DAV:  41    -0.508902879655E+03   -0.12644E-02   -0.33997E-03 20816   0.110E+00    0.219E-01
DAV:  42    -0.508903443289E+03   -0.56363E-03   -0.17882E-03 20880   0.382E-01    0.199E-01
DAV:  43    -0.508903350602E+03    0.92687E-04   -0.31556E-04 15784   0.255E-01    0.194E-01
DAV:  44    -0.508904019597E+03   -0.66899E-03   -0.55631E-04 16552   0.656E-01    0.197E-01
DAV:  45    -0.508905154969E+03   -0.11354E-02   -0.31383E-03 21056   0.129E+00    0.200E-01
DAV:  46    -0.508904622517E+03    0.53245E-03   -0.23332E-03 20968   0.908E-01    0.200E-01
DAV:  47    -0.508905720560E+03   -0.10980E-02   -0.14632E-03 20480   0.800E-01    0.183E-01
DAV:  48    -0.508905988084E+03   -0.26752E-03   -0.10045E-03 20688   0.409E-01    0.169E-01
DAV:  49    -0.508906484582E+03   -0.49650E-03   -0.28185E-04 13672   0.280E-01    0.161E-01
DAV:  50    -0.508906729768E+03   -0.24519E-03   -0.41586E-04 15600   0.367E-01    0.166E-01
DAV:  51    -0.508908480038E+03   -0.17503E-02   -0.23488E-03 20064   0.119E+00    0.128E-01
DAV:  52    -0.508908781651E+03   -0.30161E-03   -0.18239E-03 20952   0.365E-01    0.118E-01
DAV:  53    -0.508909328007E+03   -0.54636E-03   -0.55423E-04 16024   0.490E-01    0.112E-01
DAV:  54    -0.508909524088E+03   -0.19608E-03   -0.57978E-04 17464   0.258E-01    0.107E-01
DAV:  55    -0.508909670000E+03   -0.14591E-03   -0.17486E-04 12416   0.238E-01    0.109E-01
DAV:  56    -0.508910040819E+03   -0.37082E-03   -0.82829E-04 17088   0.547E-01    0.122E-01
DAV:  57    -0.508910297340E+03   -0.25652E-03   -0.11824E-03 19992   0.526E-01    0.137E-01
DAV:  58    -0.508910337528E+03   -0.40189E-04   -0.39299E-04 17536   0.160E-01    0.124E-01
DAV:  59    -0.508910361293E+03   -0.23765E-04   -0.32915E-05  9504   0.789E-02    0.126E-01
DAV:  60    -0.508910089770E+03    0.27152E-03   -0.19961E-04 15528   0.508E-01    0.120E-01
DAV:  61    -0.508910087274E+03    0.24958E-05   -0.10840E-04  9696   0.839E-02
   1 F= -.50891009E+03 E0= -.50891009E+03  d E =-.101773E-12  mag=    64.0000
```

Its density was then held while many empty bands were found on other meshes. ε₂ is the sum of the squared dipoles of all the vertical transitions at each energy, broadened by Gaussians of 0.1 eV, since tetrahedra need too much memory in so large a cell. This treats electrons and holes as independent, so it has no excitons, no local fields and no transitions that need a phonon. These are the optical run's main settings.

```
ENCUT = 600
NBANDS = 385
ISMEAR = 0
SIGMA = 0.1
ISPIN = 2
LDAU = True
LDAUL = -1 -1 -1 2
LDAUU = 0.0 0.0 0.0 3.9
METAGGA = R2SCAN
LUSE_VDW = True
BPARAM = 11.95
CPARAM = 0.0093
ICHARG = 11
LOPTICS = True
OMEGAMAX = 120
NEDOS = 12001
CSHIFT = 1e-06
```

#### Convergence

On the 2×2×1 mesh VASP's real part begins with the static tensor:

```
  frequency dependent      REAL DIELECTRIC FUNCTION (independent particle, no local field effects) density-density
     E(ev)        X           Y           Z
    0.000000    4.011085    4.073641    7.099402
```

On the 3×3×2 mesh VASP's real part begins with the static tensor:

```
  frequency dependent      REAL DIELECTRIC FUNCTION (independent particle, no local field effects) density-density
     E(ev)        X           Y           Z
    0.000000    3.966629    4.036258    7.072131
```

| Mesh | Distinct points | Bands | Complete to (eV) | Least direct gap (eV) | ε₁(0) along x | Along y | Along z | Mean |
| --- | --- | --- | --- | --- | --- | --- | --- | --- |
| 2×2×1 | 4 | 392 | 24.34 | 2.186 | 4.011 | 4.073 | 7.099 | 5.061 |
| 3×3×2 | 10 | 400 | 25.31 | 2.176 | 3.966 | 4.036 | 7.071 | 5.024 |

A run is complete up to its top band's lowest level, measured from the valence top. VASP rounds the number of bands up to suit its processors, so two meshes can have unlike numbers. The finer mesh is the one used from here on. As a check, the static limit was also summed directly from the dipoles at the mesh's points, as ε = 1 + (8π e²/V) Σ w r²/ΔE, where r² is the squared dipole as a mean over x, y and z, with e² = 14.400 eV Å, V = 479.82 Å³ and w each point's weight with its spins. That gives 5.024, against 5.025 from VASP. Up to 22 eV, where both runs are complete, this sum is 4.936 on the coarser mesh and 4.891 on the finer. The table shows how this sum and the oscillator strengths build up with the transitions' energy.

| Up to (eV) | ε₁(0) so far | Electrons' worth of strength |
| --- | --- | --- |
| 3 | 1.089 | 0.24 |
| 4 | 1.504 | 2.03 |
| 5 | 1.848 | 4.52 |
| 6 | 2.395 | 10.44 |
| 7 | 3.000 | 19.18 |
| 8 | 3.364 | 26.26 |
| 9 | 3.596 | 32.07 |
| 10 | 3.791 | 38.18 |
| 12 | 4.076 | 50.20 |
| 14 | 4.349 | 66.21 |
| 16 | 4.543 | 81.32 |
| 18 | 4.702 | 97.28 |
| 20 | 4.819 | 111.79 |
| 22 | 4.891 | 122.73 |
| 24 | 4.927 | 129.45 |
| 26 | 4.953 | 135.12 |
| 28 | 4.972 | 139.88 |
| 30 | 4.983 | 142.98 |
| all | 5.024 | 179.86 |

A complete set of bands would give about the cell's 416 electrons, so 236 are missing, all in transitions above 25.31 eV. One electron's strength at the energy ΔE adds (4π e² ħ²/mV)/ΔE² = 2.87 eV²/ΔE² to the static permittivity. So the permittivity here is too low, by at most 236 × 2.87/25.31² = 1.06, and by less as far as those transitions lie higher.

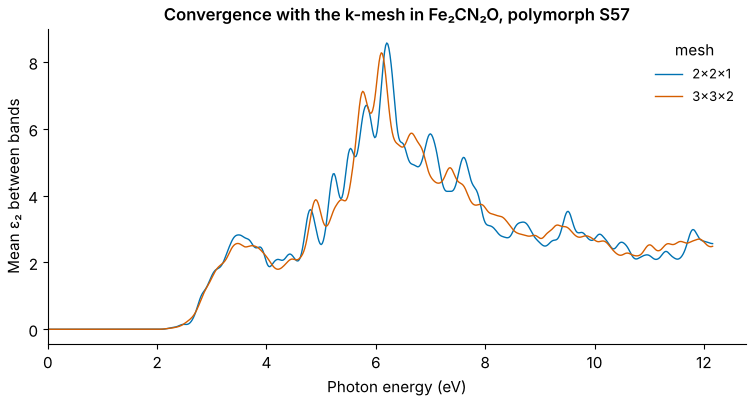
The mean ε₂ of transitions between bands on each k-mesh, as calculated, with no shift and no further smoothing.

#### The gap

The band edges were sought on the finer mesh and in a further run at the held density, at Γ and at the points where the band edges lay without a U. These are VASP's levels in eV round the gap, where the edges and the least direct gap lie.

```
 spin component 2
 k-point     2 :       0.5000    0.2500    0.5000
  band No.  band energies     occupation
    175       6.6669      1.00000
    176       6.8646      1.00000
    177       9.1653      0.00000
    178       9.1896      0.00000
 spin component 2
 k-point     1 :       0.0000    0.0000    0.5000
  band No.  band energies     occupation
    175       6.7541      1.00000
    176       6.7869      1.00000
    177       8.9634      0.00000
    178       9.3813      0.00000
```

So r²SCAN+rVV10+U has the valence top at (0.5, 0.25, 0.5), spin 2 and the conduction bottom at (0, 0, 0.5), spin 2, and its gap is 8.9634 − 6.8646 = 2.099 eV. The least direct gap is 2.176 eV, at (0, 0, 0.5), spin 2.

A semilocal functional tends to make gaps too narrow, so the levels were calculated again in the hybrid HSE06, with no U. A gap needs fewer k-points than a spectrum does. It was run at 500 eV on a 3×2×1 mesh, with the points where the band edges lay without a U added at no weight where the mesh lacks them. r²SCAN+U was run first with the same settings and no rVV10, to give the starting orbitals and a gap to compare with.

```
 spin component 1
 k-point     1 :       0.0000    0.0000    0.0000
  band No.  band energies     occupation
    239       6.7703      1.00000
    240       6.8130      1.00000
    241       9.2696      0.00000
    242       9.5651      0.00000
 k-point     2 :       0.3333    0.0000    0.0000
  band No.  band energies     occupation
    239       6.5592      1.00000
    240       6.5786      1.00000
    241       9.8084      0.00000
    242       9.8238      0.00000
 k-point     3 :       0.0000    0.5000    0.0000
  band No.  band energies     occupation
    239       6.2730      1.00000
    240       6.3578      1.00000
    241      10.1930      0.00000
    242      10.2253      0.00000
 k-point     4 :       0.3333    0.5000    0.0000
  band No.  band energies     occupation
    239       6.5078      1.00000
    240       6.5687      1.00000
    241      10.4206      0.00000
    242      10.4691      0.00000
 k-point     5 :       0.5000    0.2500    0.5000
  band No.  band energies     occupation
    239       6.4136      1.00000
    240       6.4724      1.00000
    241       9.9407      0.00000
    242       9.9980      0.00000
 spin component 2
 k-point     1 :       0.0000    0.0000    0.0000
  band No.  band energies     occupation
    175       6.7485      1.00000
    176       6.8162      1.00000
    177       9.0281      0.00000
    178       9.3561      0.00000
 k-point     2 :       0.3333    0.0000    0.0000
  band No.  band energies     occupation
    175       6.7086      1.00000
    176       6.8089      1.00000
    177       9.0555      0.00000
    178       9.2260      0.00000
 k-point     3 :       0.0000    0.5000    0.0000
  band No.  band energies     occupation
    175       6.7050      1.00000
    176       6.7400      1.00000
    177       9.2560      0.00000
    178       9.4822      0.00000
 k-point     4 :       0.3333    0.5000    0.0000
  band No.  band energies     occupation
    175       6.6737      1.00000
    176       6.8275      1.00000
    177       9.3115      0.00000
    178       9.3382      0.00000
 k-point     5 :       0.5000    0.2500    0.5000
  band No.  band energies     occupation
    175       6.6742      1.00000
    176       6.8504      1.00000
    177       9.1901      0.00000
    178       9.2303      0.00000
```

Its gap is 9.0281 − 6.8504 = 2.178 eV, and its least direct gap among these few points 2.212 eV. The hybrid then took these settings and cycles.

```
ENCUT = 500
NBANDS = 256
ISPIN = 2
GGA = PE
LHFCALC = True
HFSCREEN = 0.20787
PRECFOCK = Fast
```

```
       N       E                     dE             d eps       ncg     rms          rms(c)
DAV:   1    -0.518953890682E+03   -0.51895E+03   -0.71778E+00  9264   0.297E+01    0.241E+00
DAV:   2    -0.519085386655E+03   -0.13150E+00   -0.83179E-01  9872   0.719E+00    0.187E+00
DAV:   3    -0.519064696540E+03    0.20690E-01   -0.18553E-01  9264   0.430E+00    0.117E+00
DAV:   4    -0.519058870336E+03    0.58262E-02   -0.60081E-02  9760   0.222E+00    0.745E-01
DAV:   5    -0.519057900946E+03    0.96939E-03   -0.14454E-02  7600   0.977E-01    0.538E-01
DAV:   6    -0.519057424217E+03    0.47673E-03   -0.19016E-03  4368   0.651E-01    0.398E-01
DAV:   7    -0.519057339749E+03    0.84467E-04   -0.34836E-03  4864   0.535E-01
   1 F= -.51905734E+03 E0= -.51905734E+03  d E =-.207802E-67  mag=    64.0000
```

These are its levels at every point that was run.

```
 spin component 1
 k-point     1 :       0.0000    0.0000    0.0000
  band No.  band energies     occupation
    239       6.3876      1.00000
    240       6.4343      1.00000
    241       9.5531      0.00000
    242       9.8731      0.00000
 k-point     2 :       0.3333    0.0000    0.0000
  band No.  band energies     occupation
    239       6.1711      1.00000
    240       6.1767      1.00000
    241      10.1277      0.00000
    242      10.1482      0.00000
 k-point     3 :       0.0000    0.5000    0.0000
  band No.  band energies     occupation
    239       5.8657      1.00000
    240       5.9544      1.00000
    241      10.5325      0.00000
    242      10.5522      0.00000
 k-point     4 :       0.3333    0.5000    0.0000
  band No.  band energies     occupation
    239       6.1059      1.00000
    240       6.1769      1.00000
    241      10.7719      0.00000
    242      10.8213      0.00000
 k-point     5 :       0.5000    0.2500    0.5000
  band No.  band energies     occupation
    239       6.0202      1.00000
    240       6.0819      1.00000
    241      10.2654      0.00000
    242      10.3287      0.00000
 spin component 2
 k-point     1 :       0.0000    0.0000    0.0000
  band No.  band energies     occupation
    175       6.4669      1.00000
    176       6.5510      1.00000
    177       8.9604      0.00000
    178       9.1771      0.00000
 k-point     2 :       0.3333    0.0000    0.0000
  band No.  band energies     occupation
    175       6.4378      1.00000
    176       6.5351      1.00000
    177       8.9409      0.00000
    178       9.0920      0.00000
 k-point     3 :       0.0000    0.5000    0.0000
  band No.  band energies     occupation
    175       6.4117      1.00000
    176       6.4669      1.00000
    177       9.1343      0.00000
    178       9.1652      0.00000
 k-point     4 :       0.3333    0.5000    0.0000
  band No.  band energies     occupation
    175       6.3771      1.00000
    176       6.5723      1.00000
    177       9.0701      0.00000
    178       9.0947      0.00000
 k-point     5 :       0.5000    0.2500    0.5000
  band No.  band energies     occupation
    175       6.3923      1.00000
    176       6.5960      1.00000
    177       9.0285      0.00000
    178       9.0573      0.00000
```

The valence top lies at (0.5, 0.25, 0.5) in spin 2 and the conduction bottom at (0.333, 0, 0) in spin 2, so the gap is 8.9409 − 6.5960 = 2.345 eV. Among these points the least direct gap is 2.406 eV, at (0.333, 0, 0). At the same settings the hybrid thus changes the gap by +0.167 eV. Those settings, with no rVV10, a lower cutoff and fewer points, take the gap from r²SCAN+rVV10+U's 2.099 to 2.178 eV, which no error bar here covers. Against the gap of the spectrum's own bands, HSE06's lies 2.3449 − 2.0988 = 0.2461 eV higher. Moving all their empty levels up by that puts their least direct gap at 2.176 + 0.246 = 2.42 eV.

U was chosen so that r²SCAN+U gives HSE06's gap in this composition, so the two gaps agree largely by construction.

These are the gaps within each spin, from the levels of those two runs.

| Spin | r²SCAN+U (eV) | HSE06 (eV) | Change |
| --- | --- | --- | --- |
| 1 | 2.456 | 3.119 | +0.663 |
| 2 | 2.178 | 2.345 | +0.167 |

So one shift doesn't suit every transition. The table of error bars also has the values with all of them moved by 0.663 eV, which shows what that could do to the permittivity and index, and doesn't apply to the edge.

For an error bar both were run again on a 2×2×1 mesh. First r²SCAN+U, then HSE06:

```
 spin component 2
 k-point     4 :       0.5000    0.5000    0.0000
  band No.  band energies     occupation
    175       6.6540      1.00000
    176       6.8575      1.00000
    177       9.2927      0.00000
    178       9.3252      0.00000
 spin component 2
 k-point     1 :       0.0000    0.0000    0.0000
  band No.  band energies     occupation
    175       6.7365      1.00000
    176       6.8113      1.00000
    177       9.0324      0.00000
    178       9.3630      0.00000
```

```
 spin component 2
 k-point     4 :       0.5000    0.5000    0.0000
  band No.  band energies     occupation
    175       6.3599      1.00000
    176       6.6125      1.00000
    177       9.0736      0.00000
    178       9.1017      0.00000
 spin component 2
 k-point     1 :       0.0000    0.0000    0.0000
  band No.  band energies     occupation
    175       6.4485      1.00000
    176       6.5421      1.00000
    177       8.9638      0.00000
    178       9.1768      0.00000
```

Here the gaps are 9.0324 − 6.8575 = 2.175 eV and 8.9638 − 6.6125 = 2.351 eV, so the hybrid's change is +0.176 eV. HSE06's gaps on the two meshes differ by |2.3449 − 2.3513| = 0.0064 eV.

Spin–orbit coupling was left out, since without a U no p, d or f shell of arsenic or a heavier element makes up 5% of either band edge.

#### Which transitions are allowed

A transition's oscillator strength along an axis is f = ΔE |r|² / (ħ²/2m), with r the dipole between its two states, read from VASP's file WAVEDER. It is added up over degenerate levels, for one spin. ħ²/2m is 3.810 eV Å². Here and below, physical constants are CODATA's. V1 is the highest filled band and C1 the lowest empty one. Here a transition counts as allowed if f reaches 0.05 along some axis, as forbidden if it stays under 0.001, and as weak in between. These are the lowest at the points of the further run, among those from at most the 11 highest filled bands to at most the 7 lowest empty ones, with r²SCAN+rVV10+U's own energies.

At (0, 0, 0.5):

| ΔE (eV) | Spin | From | To | r² along x, y, z (Å²) | f along x | f along y | f along z | Kind |
| --- | --- | --- | --- | --- | --- | --- | --- | --- |
| 2.176 | 2 | V1 (Fe d 89%) | C1 (Fe d 64% and C p 21%) | 0.0012, 0.0266, 0.0001 | 0.0007 | 0.0152 | 0.0001 | weak |
| 2.209 | 2 | V2 (Fe d 90%) | C1 (Fe d 64% and C p 21%) | 0.0000, 0.0000, 0.0000 | 0.0000 | 0.0000 | 0.0000 | forbidden |
| 2.301 | 2 | V3 (Fe d 90%) | C1 (Fe d 64% and C p 21%) | 0.0000, 0.0000, 0.0000 | 0.0000 | 0.0000 | 0.0000 | forbidden |
| 2.411 | 2 | V4 (Fe d 87%) | C1 (Fe d 64% and C p 21%) | 0.0000, 0.0000, 0.0000 | 0.0000 | 0.0000 | 0.0000 | forbidden |
| 2.502 | 2 | V5 (Fe d 90%) | C1 (Fe d 64% and C p 21%) | 0.0002, 0.0002, 0.0001 | 0.0001 | 0.0001 | 0.0001 | forbidden |
| 2.520 | 1 | V1 (N p 66% and Fe d 27%) | C1 (O s 32% and Fe s 31%) | 0.1088, 0.0133, 0.0001 | 0.0719 | 0.0088 | 0.0000 | allowed |
| 2.542 | 2 | V6 (Fe d 90%) | C1 (Fe d 64% and C p 21%) | 0.0033, 0.0024, 0.0014 | 0.0022 | 0.0016 | 0.0009 | weak |
| 2.559 | 1 | V2 (N p 65% and Fe d 27%) | C1 (O s 32% and Fe s 31%) | 0.0135, 0.1252, 0.0001 | 0.0091 | 0.0841 | 0.0001 | allowed |
| 2.568 | 2 | V7 (Fe d 92%) | C1 (Fe d 64% and C p 21%) | 0.0000, 0.0000, 0.0000 | 0.0000 | 0.0000 | 0.0000 | forbidden |
| 2.594 | 2 | V1 (Fe d 89%) | C2 (Fe d 67% and C p 16%) | 0.0000, 0.0000, 0.0000 | 0.0000 | 0.0000 | 0.0000 | forbidden |
| 2.617 | 2 | V8 (Fe d 85%) | C1 (Fe d 64% and C p 21%) | 0.0000, 0.0000, 0.0000 | 0.0000 | 0.0000 | 0.0000 | forbidden |
| 2.627 | 2 | V2 (Fe d 90%) | C2 (Fe d 67% and C p 16%) | 0.0046, 0.0043, 0.0220 | 0.0032 | 0.0030 | 0.0152 | weak |

At (0.5, 0.25, 0.5):

| ΔE (eV) | Spin | From | To | r² along x, y, z (Å²) | f along x | f along y | f along z | Kind |
| --- | --- | --- | --- | --- | --- | --- | --- | --- |
| 2.301 | 2 | V1 (Fe d 92%) | C1 (Fe d 71% and C p 14%) | 0.0083, 0.0001, 0.0156 | 0.0050 | 0.0000 | 0.0094 | weak |
| 2.325 | 2 | V1 (Fe d 92%) | C2 (Fe d 72% and C p 14%) | 0.0002, 0.0017, 0.0005 | 0.0001 | 0.0010 | 0.0003 | weak |
| 2.396 | 2 | V1 (Fe d 92%) | C3 (Fe d 88%) | 0.0023, 0.0020, 0.0008 | 0.0014 | 0.0013 | 0.0005 | weak |
| 2.498 | 2 | V2 (Fe d 91%) | C1 (Fe d 71% and C p 14%) | 0.0015, 0.0005, 0.0011 | 0.0010 | 0.0003 | 0.0007 | forbidden |
| 2.523 | 2 | V2 (Fe d 91%) | C2 (Fe d 72% and C p 14%) | 0.0056, 0.0072, 0.0321 | 0.0037 | 0.0047 | 0.0213 | weak |
| 2.584 | 2 | V1 (Fe d 92%) | C4 (Fe d 81%) | 0.0029, 0.0110, 0.0032 | 0.0019 | 0.0075 | 0.0022 | weak |
| 2.587 | 2 | V3 (Fe d 88%) | C1 (Fe d 71% and C p 14%) | 0.0030, 0.0040, 0.0890 | 0.0020 | 0.0027 | 0.0604 | allowed |
| 2.593 | 2 | V2 (Fe d 91%) | C3 (Fe d 88%) | 0.0002, 0.0187, 0.0075 | 0.0001 | 0.0127 | 0.0051 | weak |
| 2.611 | 2 | V3 (Fe d 88%) | C2 (Fe d 72% and C p 14%) | 0.0018, 0.0060, 0.0075 | 0.0012 | 0.0041 | 0.0051 | weak |
| 2.615 | 2 | V1 (Fe d 92%) | C5 (Fe d 86%) | 0.0011, 0.0006, 0.0010 | 0.0008 | 0.0004 | 0.0007 | forbidden |
| 2.682 | 2 | V3 (Fe d 88%) | C3 (Fe d 88%) | 0.0010, 0.0036, 0.0366 | 0.0007 | 0.0025 | 0.0258 | weak |
| 2.697 | 2 | V4 (Fe d 90%) | C1 (Fe d 71% and C p 14%) | 0.0038, 0.0005, 0.0003 | 0.0027 | 0.0003 | 0.0002 | weak |

At Γ:

| ΔE (eV) | Spin | From | To | r² along x, y, z (Å²) | f along x | f along y | f along z | Kind |
| --- | --- | --- | --- | --- | --- | --- | --- | --- |
| 2.186 | 2 | V1 (Fe d 88%) | C1 (Fe d 61% and C p 22%) | 0.0000, 0.0000, 0.0000 | 0.0000 | 0.0000 | 0.0000 | forbidden |
| 2.267 | 2 | V2 (Fe d 91%) | C1 (Fe d 61% and C p 22%) | 0.0002, 0.0256, 0.0311 | 0.0001 | 0.0152 | 0.0185 | weak |
| 2.350 | 2 | V3 (Fe d 90%) | C1 (Fe d 61% and C p 22%) | 0.0022, 0.0222, 0.0073 | 0.0013 | 0.0137 | 0.0045 | weak |
| 2.418 | 1 | V1 (N p 58% and Fe d 30%) | C1 (O s 32%, Fe s 31% and N s 12%) | 0.0000, 0.0000, 0.0000 | 0.0000 | 0.0000 | 0.0000 | forbidden |
| 2.439 | 2 | V4 (Fe d 87%) | C1 (Fe d 61% and C p 22%) | 0.0000, 0.0000, 0.0000 | 0.0000 | 0.0000 | 0.0000 | forbidden |
| 2.460 | 1 | V2 (N p 57% and Fe d 31%) | C1 (O s 32%, Fe s 31% and N s 12%) | 0.0000, 0.0000, 0.0000 | 0.0000 | 0.0000 | 0.0000 | forbidden |
| 2.524 | 2 | V1 (Fe d 88%) | C2 (Fe d 82%) | 0.0003, 0.0058, 0.0046 | 0.0002 | 0.0039 | 0.0030 | weak |
| 2.559 | 2 | V5+6 (Fe d 90%) | C1 (Fe d 61% and C p 22%) | 0.0006, 0.0023, 0.0028 | 0.0004 | 0.0015 | 0.0019 | weak |
| 2.571 | 2 | V1 (Fe d 88%) | C3 (Fe d 72% and C p 13%) | 0.0001, 0.0013, 0.0008 | 0.0001 | 0.0009 | 0.0005 | forbidden |
| 2.603 | 2 | V7 (Fe d 92%) | C1 (Fe d 61% and C p 22%) | 0.0037, 0.0018, 0.0259 | 0.0025 | 0.0012 | 0.0177 | weak |
| 2.606 | 2 | V2 (Fe d 91%) | C2 (Fe d 82%) | 0.0000, 0.0000, 0.0000 | 0.0000 | 0.0000 | 0.0000 | forbidden |
| 2.635 | 2 | V8 (Fe d 86%) | C1 (Fe d 61% and C p 22%) | 0.0015, 0.0054, 0.0000 | 0.0010 | 0.0037 | 0.0000 | weak |

The lowest transition, at (0, 0, 0.5), goes from Fe d 89% to Fe d 64% and C p 21%. It is weak, with f = 0.015 along y. The lowest allowed one at the points listed lies 0.344 eV higher, at (0, 0, 0.5).

#### The spectrum

These are rows of VASP's imaginary part, every 0.1 eV and then every 0.5, on the 3×3×2 mesh, from just under the gap, before any shift.

```
  frequency dependent IMAGINARY DIELECTRIC FUNCTION (independent particle, no local field effects) density-density
     E(ev)      X         Y         Z
    1.900000    0.000001    0.000005    0.000001
    2.000000    0.000130    0.000466    0.000212
    2.100000    0.003606    0.006713    0.006127
    2.200000    0.015785    0.022074    0.032347
    2.300000    0.023161    0.049106    0.068530
    2.400000    0.051811    0.086272    0.114506
    2.500000    0.136640    0.161533    0.219377
    2.600000    0.195979    0.259226    0.451143
    2.700000    0.299113    0.348839    0.872835
    2.800000    0.549750    0.678047    1.388786
    2.900000    0.708026    1.142942    1.829792
    3.000000    0.923881    1.427068    2.238146
    3.100000    1.119102    1.789671    2.557872
    3.200000    1.261476    1.835083    2.833882
    3.300000    1.703410    1.806728    3.191419
    3.400000    2.192836    1.830667    3.516844
    3.500000    2.032156    1.917272    3.760478
    3.600000    1.760160    1.957395    3.685008
    3.700000    1.713347    1.830281    3.932590
    3.800000    1.941807    1.671890    3.818707
    3.900000    1.816698    1.501471    3.744921
    4.000000    1.424384    1.399562    3.718558
    4.100000    1.176308    1.356889    3.260578
    4.200000    1.108565    1.286172    2.983066
    4.300000    1.153987    1.308009    3.191882
    4.400000    1.166862    1.316662    3.651014
    4.500000    1.233992    1.225091    3.824687
    4.600000    1.531714    1.265342    3.562850
    4.700000    1.553081    1.394984    4.328388
    4.800000    1.645677    1.897021    6.233601
    4.900000    1.810170    1.824205    7.894031
    5.000000    1.753448    1.471218    7.138359
    5.100000    1.476976    1.357809    6.460361
    5.200000    1.453492    1.298812    7.627803
    5.300000    1.560164    1.248040    8.593861
    5.400000    1.410144    1.207009    8.930221
    5.500000    1.621163    1.126987    9.454059
    5.600000    2.106099    1.423463   11.980211
    5.700000    1.991898    1.638778   16.499565
    5.800000    1.733809    1.810724   17.384688
    5.900000    1.564817    1.971760   15.750995
    6.000000    1.606460    2.032836   17.862765
    6.100000    1.768963    2.400565   20.579839
    6.200000    1.798274    2.675540   17.300438
    6.300000    1.956090    2.700776   13.125122
    6.400000    2.211875    2.769810   11.642057
    6.500000    2.435890    2.852480   11.083670
    6.600000    2.505712    2.896428   11.897310
    6.700000    2.555938    2.755953   12.084153
    6.800000    2.748821    2.661720   11.212585
    6.900000    2.715093    2.654478   10.021267
    7.000000    2.602277    2.710917    8.413615
    7.100000    2.701373    2.676359    7.772912
    7.200000    2.668171    2.585415    7.953423
    7.300000    2.743808    2.596741    8.826570
    7.400000    2.756556    2.492950    9.046333
    7.500000    2.580364    2.423813    8.324343
    7.600000    2.677776    2.619251    7.603497
    7.700000    2.811597    2.709307    6.332995
    7.800000    2.825477    2.707761    5.642956
    7.900000    2.988506    2.861935    5.393080
    8.000000    2.911578    2.899267    5.102195
    8.100000    2.713388    2.869090    4.821133
    8.200000    2.591428    2.764964    4.915059
    8.300000    2.709788    2.681600    4.734716
    8.400000    2.620458    2.664030    4.387594
    8.500000    2.481420    2.644917    3.867445
    8.600000    2.555865    2.542164    3.493030
    8.700000    2.616867    2.553710    3.294014
    8.800000    2.689805    2.584149    3.125829
    8.900000    3.056749    2.609214    2.805361
    9.000000    2.852501    2.691116    2.620768
    9.100000    2.632053    3.094276    2.714658
    9.200000    2.788447    2.994395    3.072666
    9.300000    3.078031    2.958251    3.301336
    9.400000    3.059188    3.089041    3.114314
    9.500000    2.939089    3.155383    3.064337
    9.600000    2.897725    2.923404    2.836016
    9.700000    2.727034    2.897078    2.679325
    9.800000    2.775232    2.974252    2.625929
    9.900000    2.917836    2.863941    2.540452
   10.000000    2.822475    2.731236    2.470076
   10.100000    2.802438    2.725416    2.363388
   10.200000    2.876003    2.782752    2.180688
   10.300000    2.631972    2.752404    1.930654
   10.400000    2.453864    2.632235    1.735097
   10.500000    2.631026    2.485672    1.543974
   10.600000    2.750380    2.654609    1.443156
   10.700000    2.670789    2.575261    1.401616
   10.800000    2.682675    2.563089    1.371340
   10.900000    2.854975    2.780491    1.417083
   11.000000    3.100541    2.971902    1.507292
   11.100000    2.885712    2.881839    1.463872
   11.200000    2.640063    3.020592    1.475648
   11.300000    2.858902    3.207527    1.529123
   11.400000    3.020804    3.026105    1.564558
   11.500000    3.220746    2.923705    1.574415
   11.600000    3.440971    2.860659    1.558936
   11.700000    3.271616    2.966334    1.530587
   11.800000    3.079285    3.370093    1.534737
   11.900000    3.048422    3.562263    1.493329
   12.000000    3.084989    3.261944    1.481193
   12.100000    2.830102    3.089640    1.517029
   12.500000    3.468666    3.622239    1.657007
   13.000000    3.706507    3.771301    1.606088
   13.500000    3.487085    3.430702    1.591515
   14.000000    3.064817    3.167180    1.510378
   14.500000    2.736231    2.806290    1.612979
   15.000000    2.511942    2.703596    1.652719
   15.500000    2.466353    2.384097    1.766499
   16.000000    2.218423    2.121657    1.655391
   16.500000    2.334206    2.259952    1.655754
   17.000000    2.493595    2.600964    1.806864
   17.500000    2.164275    1.997856    1.788799
   18.000000    2.338278    2.570491    1.699958
   18.500000    2.100682    2.147942    1.649906
   19.000000    1.733451    1.763424    1.648838
   19.500000    1.316585    1.348364    1.621973
   20.000000    1.170578    0.996882    1.760460
   20.500000    1.202520    1.034164    2.043660
   21.000000    1.122002    1.145044    1.502503
   21.500000    0.857155    0.894248    1.245488
   22.000000    0.665540    0.780523    0.946255
   22.500000    0.758287    0.725561    0.691403
   23.000000    0.665405    0.675414    0.546260
   23.500000    0.646615    0.618730    0.516325
   24.000000    0.574008    0.589369    0.578094
   24.500000    0.556748    0.527947    0.454943
```

Every transition under 30 eV was moved up by the 0.246 eV that brings the gap to HSE06's, with its dipole kept, and ε₁ was found again. That takes the mean static permittivity from 5.02 to 4.88, with principal values from 3.88 to 6.83.

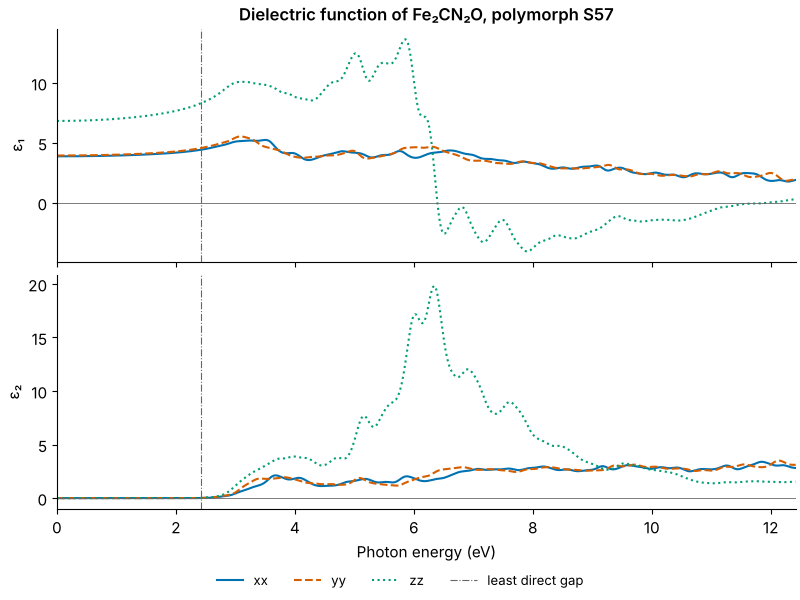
The real (top) and imaginary (bottom) diagonal parts of the dielectric tensor from independent transitions in r²SCAN+rVV10+U, moved up by 0.25 eV to HSE06's gap, smoothed by 0.05 eV.

The table gives the tensor that results, in the axes above, each value as a mean over 0.02 eV. The complex index is n + ik = √ε, the absorption coefficient is α = 4πk/λ, and the reflectance face on is |(√ε − 1)/(√ε + 1)|². In the table n, k and α are those of the mean of the tensor's diagonal, and R is the mean over its three principal polarisations.

| Energy (eV) | ε₁ xx | ε₁ yy | ε₁ zz | ε₁ xy | ε₁ xz | ε₁ yz | ε₂ xx | ε₂ yy | ε₂ zz | ε₂ xy | ε₂ xz | ε₂ yz | n | k | α (1/µm) | R (%) |
| --- | --- | --- | --- | --- | --- | --- | --- | --- | --- | --- | --- | --- | --- | --- | --- | --- |
| 0.0 | 3.88 | 3.95 | 6.83 | 0.00 | 0.07 | 0.01 | 0.00 | 0.00 | 0.00 | 0.00 | 0.00 | 0.00 | 2.210 | 0.000 | 0.00 | 13.8 |
| 0.5 | 3.89 | 3.96 | 6.87 | 0.00 | 0.07 | 0.01 | 0.00 | 0.00 | 0.00 | 0.00 | 0.00 | 0.00 | 2.215 | 0.000 | 0.00 | 13.9 |
| 1.0 | 3.94 | 4.01 | 7.00 | 0.00 | 0.08 | 0.01 | 0.00 | 0.00 | 0.00 | 0.00 | 0.00 | 0.00 | 2.233 | 0.000 | 0.00 | 14.1 |
| 1.5 | 4.03 | 4.11 | 7.25 | 0.00 | 0.09 | 0.01 | 0.00 | 0.00 | 0.00 | 0.00 | 0.00 | 0.00 | 2.265 | 0.000 | 0.00 | 14.6 |
| 1.6 | 4.05 | 4.14 | 7.32 | 0.00 | 0.09 | 0.01 | 0.00 | 0.00 | 0.00 | 0.00 | 0.00 | 0.00 | 2.274 | 0.000 | 0.00 | 14.7 |
| 1.7 | 4.08 | 4.17 | 7.39 | 0.00 | 0.09 | 0.01 | 0.00 | 0.00 | 0.00 | 0.00 | 0.00 | 0.00 | 2.283 | 0.000 | 0.00 | 14.8 |
| 1.8 | 4.11 | 4.20 | 7.47 | 0.00 | 0.10 | 0.01 | 0.00 | 0.00 | 0.00 | 0.00 | 0.00 | 0.00 | 2.294 | 0.000 | 0.00 | 15.0 |
| 1.9 | 4.14 | 4.24 | 7.57 | 0.00 | 0.10 | 0.01 | 0.00 | 0.00 | 0.00 | 0.00 | 0.00 | 0.00 | 2.306 | 0.000 | 0.00 | 15.1 |
| 2.0 | 4.18 | 4.28 | 7.67 | 0.00 | 0.11 | 0.01 | 0.00 | 0.00 | 0.00 | 0.00 | 0.00 | 0.00 | 2.319 | 0.000 | 0.00 | 15.3 |
| 2.1 | 4.23 | 4.33 | 7.79 | 0.00 | 0.12 | 0.01 | 0.00 | 0.00 | 0.00 | 0.00 | 0.00 | 0.00 | 2.334 | 0.000 | 0.00 | 15.5 |
| 2.2 | 4.28 | 4.39 | 7.92 | 0.00 | 0.13 | 0.01 | 0.00 | 0.00 | 0.00 | 0.00 | 0.00 | 0.00 | 2.351 | 0.000 | 0.00 | 15.8 |
| 2.3 | 4.34 | 4.46 | 8.08 | 0.00 | 0.14 | 0.01 | 0.00 | 0.00 | 0.00 | 0.00 | 0.00 | 0.00 | 2.372 | 0.000 | 0.00 | 16.0 |
| 2.4 | 4.41 | 4.55 | 8.27 | 0.00 | 0.16 | 0.01 | 0.00 | 0.00 | 0.00 | 0.00 | 0.00 | 0.00 | 2.396 | 0.000 | 0.00 | 16.4 |
| 2.5 | 4.49 | 4.64 | 8.47 | -0.01 | 0.17 | 0.00 | 0.02 | 0.03 | 0.05 | 0.00 | 0.02 | 0.01 | 2.422 | 0.007 | 0.18 | 16.7 |
| 2.6 | 4.59 | 4.75 | 8.72 | 0.00 | 0.19 | 0.00 | 0.03 | 0.07 | 0.09 | 0.00 | 0.01 | 0.01 | 2.454 | 0.013 | 0.35 | 17.1 |
| 2.7 | 4.72 | 4.89 | 9.02 | 0.01 | 0.24 | 0.00 | 0.09 | 0.12 | 0.16 | -0.01 | 0.03 | 0.00 | 2.492 | 0.025 | 0.68 | 17.6 |
| 2.8 | 4.81 | 5.02 | 9.39 | 0.02 | 0.27 | 0.00 | 0.17 | 0.22 | 0.32 | 0.02 | 0.09 | 0.00 | 2.532 | 0.047 | 1.33 | 18.2 |
| 2.9 | 4.96 | 5.17 | 9.79 | -0.02 | 0.30 | 0.00 | 0.23 | 0.29 | 0.64 | 0.05 | 0.12 | -0.01 | 2.578 | 0.076 | 2.22 | 18.8 |
| 3.0 | 5.13 | 5.45 | 10.05 | -0.07 | 0.37 | 0.03 | 0.43 | 0.49 | 1.15 | 0.01 | 0.27 | -0.01 | 2.626 | 0.131 | 3.99 | 19.5 |
| 3.1 | 5.14 | 5.58 | 10.10 | -0.06 | 0.19 | 0.04 | 0.65 | 0.95 | 1.65 | -0.06 | 0.43 | 0.05 | 2.642 | 0.205 | 6.44 | 19.9 |
| 3.2 | 5.20 | 5.42 | 10.09 | -0.01 | 0.10 | -0.07 | 0.81 | 1.31 | 2.05 | -0.09 | 0.37 | 0.08 | 2.641 | 0.263 | 8.53 | 20.0 |
| 3.3 | 5.18 | 5.29 | 9.99 | 0.07 | 0.04 | -0.13 | 1.05 | 1.63 | 2.45 | -0.05 | 0.40 | -0.01 | 2.632 | 0.325 | 10.87 | 20.2 |
| 3.4 | 5.16 | 4.89 | 9.91 | 0.03 | -0.03 | -0.08 | 1.18 | 1.87 | 2.69 | 0.02 | 0.37 | -0.15 | 2.606 | 0.367 | 12.66 | 20.0 |
| 3.5 | 5.28 | 4.66 | 9.85 | 0.02 | -0.04 | 0.10 | 1.43 | 1.78 | 3.04 | -0.02 | 0.38 | -0.10 | 2.600 | 0.400 | 14.20 | 20.0 |
| 3.6 | 5.11 | 4.54 | 9.73 | 0.04 | -0.18 | 0.01 | 2.03 | 1.82 | 3.35 | 0.02 | 0.47 | 0.05 | 2.583 | 0.464 | 16.93 | 20.1 |
| 3.7 | 4.45 | 4.45 | 9.46 | -0.01 | -0.43 | -0.08 | 2.16 | 1.84 | 3.69 | 0.04 | 0.28 | -0.10 | 2.525 | 0.508 | 19.04 | 19.6 |
| 3.8 | 4.14 | 4.26 | 9.14 | -0.02 | -0.33 | 0.07 | 1.89 | 1.96 | 3.69 | 0.03 | 0.06 | -0.14 | 2.471 | 0.509 | 19.59 | 18.8 |
| 3.9 | 4.14 | 3.98 | 9.14 | -0.06 | -0.23 | 0.11 | 1.70 | 1.92 | 3.81 | 0.02 | 0.05 | -0.03 | 2.452 | 0.505 | 19.95 | 18.4 |
| 4.0 | 4.17 | 3.83 | 8.80 | -0.08 | -0.29 | 0.03 | 1.83 | 1.74 | 3.93 | -0.06 | 0.06 | 0.04 | 2.422 | 0.516 | 20.92 | 18.2 |
| 4.1 | 3.81 | 3.74 | 8.72 | 0.02 | -0.28 | -0.08 | 1.93 | 1.60 | 3.76 | -0.11 | -0.09 | -0.05 | 2.384 | 0.510 | 21.18 | 17.6 |
| 4.2 | 3.54 | 3.78 | 8.63 | 0.07 | -0.20 | 0.06 | 1.60 | 1.42 | 3.78 | -0.04 | -0.12 | -0.17 | 2.355 | 0.481 | 20.48 | 16.9 |
| 4.3 | 3.60 | 3.84 | 8.49 | 0.04 | -0.16 | 0.15 | 1.27 | 1.39 | 3.48 | -0.02 | -0.19 | -0.07 | 2.345 | 0.437 | 19.03 | 16.5 |
| 4.4 | 3.80 | 3.85 | 8.83 | 0.06 | -0.02 | 0.10 | 1.11 | 1.32 | 3.07 | -0.03 | -0.23 | -0.02 | 2.376 | 0.386 | 17.23 | 16.6 |
| 4.5 | 3.97 | 3.93 | 9.48 | 0.07 | 0.07 | 0.07 | 1.14 | 1.28 | 3.03 | 0.03 | -0.15 | -0.06 | 2.436 | 0.373 | 17.02 | 17.3 |
| 4.6 | 4.06 | 3.96 | 10.02 | -0.01 | 0.11 | 0.19 | 1.15 | 1.33 | 3.41 | 0.05 | -0.12 | -0.10 | 2.484 | 0.395 | 18.43 | 17.8 |
| 4.7 | 4.19 | 3.96 | 10.13 | 0.00 | 0.21 | 0.24 | 1.19 | 1.25 | 3.85 | -0.02 | -0.04 | 0.10 | 2.504 | 0.419 | 19.96 | 18.1 |
| 4.8 | 4.35 | 4.10 | 10.35 | 0.07 | 0.20 | 0.09 | 1.39 | 1.24 | 3.62 | 0.00 | 0.17 | 0.16 | 2.537 | 0.410 | 19.95 | 18.6 |
| 4.9 | 4.20 | 4.26 | 11.54 | 0.04 | -0.09 | 0.01 | 1.56 | 1.30 | 3.84 | 0.08 | 0.27 | 0.10 | 2.617 | 0.426 | 21.18 | 19.4 |
| 5.0 | 4.20 | 4.41 | 12.62 | -0.05 | -0.19 | 0.03 | 1.60 | 1.68 | 5.22 | 0.04 | 0.00 | 0.04 | 2.711 | 0.523 | 26.49 | 20.7 |
| 5.1 | 4.15 | 3.91 | 12.15 | 0.01 | -0.08 | -0.01 | 1.72 | 1.96 | 7.50 | -0.01 | -0.06 | 0.03 | 2.686 | 0.694 | 35.85 | 21.0 |
| 5.2 | 3.92 | 3.65 | 10.15 | -0.02 | -0.04 | 0.13 | 1.84 | 1.59 | 7.74 | 0.03 | -0.12 | -0.07 | 2.538 | 0.733 | 38.65 | 19.9 |
| 5.3 | 3.73 | 3.75 | 10.29 | -0.01 | 0.09 | 0.14 | 1.61 | 1.40 | 6.45 | -0.04 | -0.12 | 0.13 | 2.513 | 0.627 | 33.67 | 18.9 |
| 5.4 | 3.90 | 3.84 | 11.56 | 0.05 | 0.18 | 0.07 | 1.42 | 1.32 | 6.97 | 0.00 | 0.02 | 0.13 | 2.611 | 0.619 | 33.90 | 19.6 |
| 5.5 | 4.01 | 3.93 | 11.71 | 0.00 | -0.01 | -0.02 | 1.53 | 1.26 | 8.15 | 0.03 | 0.14 | 0.16 | 2.651 | 0.688 | 38.37 | 20.4 |
| 5.6 | 3.98 | 4.05 | 11.54 | 0.04 | -0.02 | -0.07 | 1.48 | 1.23 | 8.89 | 0.00 | -0.08 | 0.03 | 2.655 | 0.728 | 41.33 | 20.6 |
| 5.7 | 4.25 | 4.19 | 11.94 | 0.03 | 0.13 | 0.05 | 1.46 | 1.14 | 8.99 | 0.08 | -0.01 | 0.02 | 2.703 | 0.715 | 41.31 | 21.1 |
| 5.8 | 4.36 | 4.54 | 13.43 | -0.04 | 0.06 | -0.01 | 1.92 | 1.25 | 10.53 | 0.04 | 0.11 | 0.06 | 2.844 | 0.803 | 47.22 | 22.9 |
| 5.9 | 3.93 | 4.60 | 13.91 | 0.03 | -0.05 | 0.09 | 2.07 | 1.56 | 14.21 | 0.01 | -0.04 | 0.02 | 2.919 | 1.019 | 60.95 | 24.2 |
| 6.0 | 3.74 | 4.64 | 10.12 | 0.04 | 0.22 | -0.01 | 1.87 | 1.71 | 17.75 | 0.09 | -0.08 | 0.17 | 2.791 | 1.274 | 77.45 | 24.9 |
| 6.1 | 3.78 | 4.62 | 6.98 | -0.06 | 0.21 | -0.11 | 1.62 | 1.94 | 16.38 | 0.15 | 0.21 | 0.00 | 2.600 | 1.278 | 79.02 | 24.6 |
| 6.2 | 4.01 | 4.58 | 7.44 | -0.17 | 0.00 | 0.01 | 1.56 | 1.99 | 16.37 | 0.05 | 0.21 | -0.14 | 2.633 | 1.261 | 79.25 | 24.7 |
| 6.3 | 4.18 | 4.71 | 5.52 | -0.13 | -0.02 | 0.33 | 1.69 | 2.21 | 19.89 | -0.05 | 0.12 | 0.00 | 2.653 | 1.495 | 95.45 | 26.7 |
| 6.4 | 4.18 | 4.57 | -0.66 | -0.09 | -0.04 | 0.11 | 1.81 | 2.58 | 19.51 | -0.07 | 0.09 | 0.41 | 2.357 | 1.690 | 109.65 | 28.4 |
| 6.5 | 4.30 | 4.30 | -3.03 | -0.01 | 0.02 | -0.24 | 1.86 | 2.68 | 14.71 | -0.10 | 0.03 | 0.18 | 2.066 | 1.554 | 102.35 | 28.2 |
| 6.6 | 4.38 | 4.16 | -1.81 | 0.01 | 0.12 | -0.10 | 2.09 | 2.74 | 12.06 | 0.01 | 0.07 | 0.01 | 2.038 | 1.381 | 92.40 | 26.9 |
| 6.7 | 4.34 | 4.03 | -0.98 | -0.08 | 0.10 | -0.12 | 2.32 | 2.81 | 11.29 | -0.03 | 0.24 | 0.01 | 2.057 | 1.331 | 90.35 | 26.2 |
| 6.8 | 4.17 | 3.84 | -0.14 | -0.04 | -0.06 | -0.01 | 2.50 | 2.90 | 11.38 | -0.10 | 0.22 | -0.07 | 2.098 | 1.334 | 91.94 | 25.7 |
| 6.9 | 4.05 | 3.57 | -0.93 | 0.04 | -0.02 | 0.04 | 2.52 | 2.85 | 12.24 | -0.08 | 0.19 | 0.03 | 2.063 | 1.423 | 99.51 | 26.3 |
| 7.0 | 4.01 | 3.50 | -2.24 | 0.03 | -0.14 | -0.04 | 2.66 | 2.68 | 11.59 | -0.01 | 0.28 | 0.05 | 1.958 | 1.441 | 102.25 | 26.8 |
| 7.1 | 3.76 | 3.52 | -3.08 | 0.01 | -0.24 | -0.02 | 2.76 | 2.63 | 10.68 | -0.03 | 0.16 | -0.01 | 1.862 | 1.438 | 103.50 | 27.1 |
| 7.2 | 3.65 | 3.52 | -3.38 | 0.01 | -0.31 | 0.03 | 2.62 | 2.68 | 9.01 | 0.00 | 0.05 | -0.01 | 1.761 | 1.355 | 98.85 | 26.9 |
| 7.3 | 3.67 | 3.40 | -2.60 | -0.05 | -0.18 | 0.06 | 2.66 | 2.72 | 7.99 | -0.03 | -0.16 | 0.04 | 1.760 | 1.267 | 93.74 | 25.8 |
| 7.4 | 3.55 | 3.30 | -1.73 | 0.01 | 0.00 | 0.04 | 2.70 | 2.64 | 7.79 | -0.08 | -0.02 | 0.13 | 1.789 | 1.223 | 91.73 | 24.6 |
| 7.5 | 3.55 | 3.30 | -1.28 | 0.04 | -0.15 | -0.11 | 2.68 | 2.60 | 8.38 | -0.05 | 0.00 | 0.12 | 1.841 | 1.236 | 93.99 | 24.3 |
| 7.6 | 3.43 | 3.23 | -2.04 | 0.05 | -0.01 | -0.09 | 2.80 | 2.56 | 9.15 | -0.05 | -0.14 | -0.04 | 1.818 | 1.330 | 102.42 | 25.3 |
| 7.7 | 3.28 | 3.29 | -3.13 | 0.07 | 0.10 | 0.00 | 2.65 | 2.41 | 8.63 | -0.02 | 0.04 | -0.05 | 1.711 | 1.334 | 104.13 | 25.9 |
| 7.8 | 3.43 | 3.48 | -3.67 | 0.04 | -0.05 | 0.06 | 2.59 | 2.51 | 8.01 | 0.02 | 0.15 | -0.02 | 1.671 | 1.308 | 103.39 | 26.7 |
| 7.9 | 3.42 | 3.41 | -4.19 | 0.01 | -0.14 | 0.07 | 2.80 | 2.71 | 6.92 | 0.00 | 0.05 | 0.09 | 1.599 | 1.295 | 103.72 | 27.9 |
| 8.0 | 3.29 | 3.31 | -3.79 | 0.03 | -0.09 | -0.06 | 2.81 | 2.70 | 5.87 | -0.02 | 0.01 | 0.11 | 1.557 | 1.219 | 98.82 | 27.5 |
| 8.1 | 3.26 | 3.33 | -3.32 | 0.02 | -0.09 | -0.07 | 2.91 | 2.78 | 5.47 | 0.01 | 0.05 | 0.00 | 1.576 | 1.181 | 96.96 | 27.0 |
| 8.2 | 3.02 | 3.18 | -3.15 | 0.01 | -0.19 | 0.02 | 2.97 | 2.90 | 5.29 | -0.06 | 0.00 | -0.01 | 1.562 | 1.192 | 99.03 | 26.8 |
| 8.3 | 2.83 | 3.03 | -2.95 | 0.11 | -0.13 | 0.01 | 2.80 | 2.89 | 4.88 | -0.04 | -0.12 | 0.07 | 1.521 | 1.159 | 97.47 | 26.2 |
| 8.4 | 2.86 | 2.88 | -2.65 | 0.08 | -0.05 | -0.03 | 2.62 | 2.82 | 4.88 | 0.07 | -0.09 | 0.02 | 1.520 | 1.132 | 96.37 | 25.1 |
| 8.5 | 2.99 | 2.87 | -2.80 | 0.03 | -0.08 | 0.05 | 2.63 | 2.69 | 4.85 | 0.05 | -0.08 | 0.02 | 1.510 | 1.123 | 96.72 | 25.3 |
| 8.6 | 2.86 | 2.88 | -2.95 | 0.01 | -0.03 | 0.04 | 2.71 | 2.67 | 4.54 | 0.06 | -0.15 | 0.10 | 1.478 | 1.119 | 97.54 | 25.8 |
| 8.7 | 2.83 | 2.86 | -3.01 | -0.01 | 0.08 | 0.00 | 2.52 | 2.65 | 4.13 | 0.01 | -0.10 | 0.12 | 1.436 | 1.079 | 95.18 | 25.9 |
| 8.8 | 2.99 | 2.84 | -2.83 | 0.04 | 0.04 | -0.06 | 2.51 | 2.60 | 3.64 | 0.04 | -0.01 | 0.14 | 1.429 | 1.020 | 90.98 | 25.8 |
| 8.9 | 3.02 | 2.91 | -2.55 | -0.05 | 0.00 | -0.11 | 2.61 | 2.55 | 3.38 | 0.06 | -0.02 | 0.09 | 1.447 | 0.983 | 88.71 | 25.4 |
| 9.0 | 3.05 | 2.94 | -2.35 | -0.03 | -0.03 | -0.14 | 2.62 | 2.58 | 3.20 | -0.02 | -0.06 | 0.03 | 1.461 | 0.959 | 87.49 | 25.1 |
| 9.1 | 3.16 | 2.99 | -2.22 | 0.01 | 0.04 | -0.07 | 2.86 | 2.58 | 2.96 | -0.01 | -0.11 | -0.04 | 1.483 | 0.944 | 87.07 | 25.3 |
| 9.2 | 2.75 | 3.10 | -1.88 | 0.01 | 0.11 | -0.04 | 3.05 | 2.62 | 2.67 | 0.03 | -0.06 | 0.03 | 1.483 | 0.937 | 87.38 | 24.8 |
| 9.3 | 2.68 | 3.22 | -1.43 | -0.06 | 0.07 | -0.06 | 2.67 | 2.90 | 2.64 | 0.01 | 0.03 | 0.02 | 1.517 | 0.903 | 85.11 | 22.9 |
| 9.4 | 2.91 | 2.84 | -1.09 | -0.03 | 0.02 | -0.08 | 2.70 | 3.12 | 2.89 | -0.08 | -0.04 | 0.01 | 1.557 | 0.932 | 88.83 | 21.7 |
| 9.5 | 2.95 | 2.78 | -1.17 | 0.04 | 0.15 | -0.04 | 2.95 | 2.93 | 3.28 | -0.07 | -0.04 | -0.03 | 1.570 | 0.972 | 93.58 | 22.1 |
| 9.6 | 2.68 | 2.79 | -1.47 | 0.08 | 0.12 | -0.02 | 3.12 | 3.02 | 3.19 | -0.04 | 0.11 | 0.04 | 1.536 | 1.012 | 98.50 | 23.4 |
| 9.7 | 2.49 | 2.64 | -1.46 | 0.07 | 0.02 | -0.12 | 2.98 | 3.16 | 3.08 | 0.03 | 0.07 | 0.03 | 1.506 | 1.021 | 100.34 | 23.4 |
| 9.8 | 2.45 | 2.38 | -1.58 | 0.05 | 0.05 | -0.07 | 2.93 | 3.04 | 2.96 | 0.02 | 0.07 | -0.09 | 1.458 | 1.021 | 101.41 | 23.6 |
| 9.9 | 2.36 | 2.42 | -1.54 | 0.03 | 0.02 | 0.03 | 2.80 | 2.88 | 2.73 | 0.03 | 0.08 | -0.02 | 1.429 | 0.981 | 98.44 | 23.1 |
| 10.0 | 2.49 | 2.44 | -1.44 | 0.04 | 0.02 | -0.02 | 2.71 | 2.93 | 2.65 | 0.03 | 0.09 | 0.05 | 1.443 | 0.957 | 97.04 | 22.7 |
| 10.1 | 2.53 | 2.29 | -1.43 | 0.03 | -0.03 | -0.08 | 2.87 | 2.94 | 2.58 | 0.05 | 0.10 | 0.01 | 1.440 | 0.971 | 99.40 | 23.0 |
| 10.2 | 2.34 | 2.24 | -1.40 | 0.02 | -0.05 | -0.04 | 2.89 | 2.78 | 2.51 | 0.06 | 0.04 | -0.04 | 1.411 | 0.966 | 99.87 | 22.8 |
| 10.3 | 2.35 | 2.31 | -1.43 | -0.05 | -0.01 | -0.02 | 2.76 | 2.72 | 2.41 | 0.03 | 0.03 | -0.01 | 1.399 | 0.939 | 98.00 | 22.7 |
| 10.4 | 2.35 | 2.34 | -1.48 | 0.04 | -0.01 | -0.04 | 2.87 | 2.77 | 2.28 | -0.04 | 0.03 | 0.00 | 1.400 | 0.944 | 99.49 | 23.3 |
| 10.5 | 2.11 | 2.26 | -1.48 | 0.06 | 0.02 | -0.04 | 2.80 | 2.77 | 2.04 | 0.10 | 0.03 | -0.03 | 1.356 | 0.935 | 99.53 | 23.7 |
| 10.6 | 2.18 | 2.19 | -1.38 | -0.06 | 0.00 | 0.00 | 2.49 | 2.71 | 1.82 | 0.05 | 0.07 | -0.01 | 1.330 | 0.880 | 94.50 | 23.0 |
| 10.7 | 2.46 | 2.23 | -1.24 | -0.03 | -0.02 | -0.03 | 2.53 | 2.51 | 1.63 | -0.02 | 0.06 | 0.01 | 1.351 | 0.822 | 89.17 | 22.5 |
| 10.8 | 2.46 | 2.43 | -1.03 | 0.08 | -0.01 | -0.03 | 2.72 | 2.59 | 1.48 | 0.00 | 0.04 | 0.00 | 1.395 | 0.811 | 88.81 | 22.1 |
| 10.9 | 2.36 | 2.35 | -0.83 | -0.01 | -0.02 | -0.02 | 2.71 | 2.63 | 1.42 | 0.10 | 0.06 | 0.02 | 1.396 | 0.808 | 89.27 | 21.0 |
| 11.0 | 2.42 | 2.44 | -0.66 | -0.05 | -0.02 | -0.06 | 2.67 | 2.55 | 1.38 | 0.02 | 0.03 | 0.02 | 1.416 | 0.777 | 86.65 | 19.6 |
| 11.1 | 2.52 | 2.65 | -0.47 | 0.01 | 0.04 | -0.08 | 2.74 | 2.63 | 1.38 | 0.02 | 0.04 | -0.01 | 1.468 | 0.767 | 86.30 | 18.6 |
| 11.2 | 2.53 | 2.60 | -0.34 | -0.05 | 0.01 | -0.07 | 2.99 | 2.95 | 1.47 | 0.07 | 0.11 | -0.05 | 1.506 | 0.820 | 93.10 | 18.4 |
| 11.3 | 2.16 | 2.41 | -0.33 | -0.07 | -0.04 | -0.01 | 3.07 | 2.90 | 1.49 | -0.01 | 0.11 | -0.05 | 1.463 | 0.851 | 97.47 | 18.4 |
| 11.4 | 2.14 | 2.49 | -0.22 | -0.02 | -0.04 | -0.02 | 2.68 | 2.93 | 1.45 | -0.01 | 0.09 | -0.01 | 1.457 | 0.808 | 93.37 | 17.1 |
| 11.5 | 2.47 | 2.46 | -0.12 | -0.02 | -0.04 | -0.04 | 2.72 | 3.12 | 1.51 | 0.00 | 0.13 | -0.02 | 1.505 | 0.814 | 94.89 | 16.9 |
| 11.6 | 2.49 | 2.17 | -0.08 | -0.02 | -0.12 | -0.05 | 2.98 | 3.15 | 1.55 | -0.02 | 0.16 | -0.04 | 1.501 | 0.854 | 100.35 | 17.2 |
| 11.7 | 2.47 | 2.14 | -0.06 | -0.03 | -0.19 | -0.02 | 3.10 | 2.95 | 1.57 | -0.02 | 0.08 | -0.06 | 1.496 | 0.850 | 100.77 | 17.0 |
| 11.8 | 2.33 | 2.20 | -0.06 | 0.04 | -0.17 | -0.01 | 3.39 | 2.90 | 1.58 | -0.08 | 0.01 | -0.04 | 1.501 | 0.874 | 104.53 | 17.4 |
| 11.9 | 1.94 | 2.36 | -0.02 | 0.10 | -0.14 | 0.00 | 3.38 | 2.87 | 1.52 | 0.02 | -0.02 | -0.04 | 1.481 | 0.875 | 105.55 | 17.1 |
| 12.0 | 1.80 | 2.54 | 0.04 | 0.03 | -0.11 | 0.01 | 3.16 | 3.14 | 1.54 | 0.08 | -0.01 | -0.03 | 1.492 | 0.875 | 106.44 | 16.9 |
| 12.1 | 1.88 | 2.32 | 0.06 | -0.04 | -0.13 | -0.01 | 2.99 | 3.53 | 1.52 | 0.06 | -0.02 | 0.00 | 1.491 | 0.898 | 110.10 | 17.1 |
| 12.2 | 1.88 | 1.85 | 0.14 | -0.03 | -0.13 | -0.05 | 3.12 | 3.45 | 1.47 | 0.00 | -0.05 | -0.04 | 1.461 | 0.918 | 113.48 | 16.9 |
| 12.3 | 1.72 | 1.84 | 0.23 | -0.02 | -0.10 | 0.00 | 2.95 | 3.13 | 1.51 | 0.00 | -0.07 | -0.07 | 1.430 | 0.883 | 110.14 | 15.8 |
| 12.4 | 1.91 | 1.98 | 0.30 | 0.00 | -0.09 | 0.02 | 2.81 | 3.11 | 1.53 | -0.02 | -0.07 | -0.04 | 1.457 | 0.852 | 107.06 | 15.1 |
| 12.5 | 2.04 | 1.96 | 0.36 | 0.02 | -0.06 | 0.02 | 2.84 | 3.12 | 1.64 | 0.00 | -0.07 | -0.04 | 1.479 | 0.856 | 108.49 | 15.1 |
| 13.0 | 1.53 | 1.22 | 0.37 | -0.06 | 0.02 | -0.02 | 3.35 | 3.64 | 1.68 | 0.09 | -0.10 | 0.00 | 1.434 | 1.008 | 132.79 | 17.7 |
| 13.5 | 1.05 | 0.96 | 0.38 | 0.03 | 0.02 | 0.02 | 3.41 | 3.58 | 1.57 | 0.10 | 0.00 | -0.05 | 1.371 | 1.042 | 142.55 | 18.3 |
| 14.0 | 0.39 | 0.69 | 0.39 | -0.07 | 0.06 | 0.05 | 2.98 | 2.95 | 1.49 | -0.05 | -0.06 | 0.01 | 1.228 | 1.008 | 143.10 | 17.7 |
| 14.5 | 0.61 | 0.47 | 0.55 | -0.04 | 0.03 | -0.01 | 2.61 | 2.94 | 1.67 | 0.04 | 0.04 | 0.06 | 1.227 | 0.981 | 144.16 | 16.9 |
| 15.0 | 0.47 | 0.27 | 0.53 | -0.02 | 0.00 | 0.00 | 2.52 | 2.61 | 1.72 | -0.02 | 0.03 | 0.01 | 1.172 | 0.974 | 148.07 | 17.1 |
| 15.5 | 0.54 | 0.27 | 0.62 | -0.06 | 0.04 | -0.01 | 2.59 | 2.38 | 1.86 | 0.07 | 0.05 | -0.02 | 1.184 | 0.962 | 151.09 | 16.8 |
| 16.0 | 0.36 | 0.23 | 0.43 | 0.00 | -0.03 | 0.01 | 2.33 | 2.16 | 1.65 | -0.07 | 0.01 | -0.04 | 1.098 | 0.932 | 151.08 | 16.6 |
| 16.5 | 0.44 | 0.48 | 0.48 | 0.03 | -0.09 | 0.01 | 2.16 | 2.21 | 1.66 | 0.01 | -0.03 | 0.03 | 1.125 | 0.893 | 149.35 | 15.3 |
| 17.0 | 0.35 | 0.42 | 0.53 | 0.05 | 0.03 | 0.04 | 2.42 | 2.45 | 1.78 | -0.04 | -0.01 | 0.00 | 1.160 | 0.956 | 164.66 | 16.7 |
| 17.5 | 0.03 | -0.04 | 0.28 | 0.05 | -0.01 | -0.02 | 2.61 | 2.11 | 1.82 | -0.05 | 0.01 | -0.03 | 1.066 | 1.023 | 181.47 | 19.7 |
| 18.0 | 0.08 | 0.27 | 0.36 | 0.04 | -0.06 | 0.01 | 2.09 | 2.27 | 1.76 | 0.02 | 0.02 | 0.02 | 1.070 | 0.952 | 173.72 | 17.5 |
| 18.5 | -0.34 | -0.30 | 0.27 | -0.04 | -0.01 | -0.02 | 2.59 | 2.46 | 1.72 | -0.02 | 0.01 | 0.00 | 1.035 | 1.091 | 204.57 | 22.1 |
| 19.0 | -0.57 | -0.61 | 0.22 | -0.01 | 0.02 | -0.01 | 1.93 | 1.96 | 1.68 | -0.01 | 0.00 | 0.03 | 0.883 | 1.049 | 202.06 | 24.1 |
| 19.5 | -0.65 | -0.66 | 0.16 | -0.01 | -0.03 | -0.02 | 1.57 | 1.47 | 1.63 | -0.04 | 0.00 | -0.02 | 0.780 | 0.997 | 197.05 | 25.9 |
| 20.0 | -0.45 | -0.61 | 0.16 | -0.02 | -0.01 | 0.00 | 1.19 | 1.16 | 1.58 | -0.03 | 0.00 | -0.01 | 0.724 | 0.906 | 183.75 | 25.4 |
| 20.5 | -0.26 | -0.27 | 0.15 | 0.01 | -0.05 | 0.01 | 1.20 | 1.04 | 1.61 | 0.04 | -0.02 | -0.03 | 0.762 | 0.842 | 174.94 | 21.2 |
| 21.0 | -0.32 | -0.17 | -0.45 | 0.01 | 0.04 | -0.01 | 1.13 | 1.03 | 1.83 | 0.01 | 0.03 | 0.03 | 0.726 | 0.917 | 195.21 | 24.1 |
| 21.5 | -0.39 | -0.30 | -0.52 | 0.01 | -0.01 | 0.00 | 1.14 | 1.10 | 1.39 | -0.01 | 0.02 | -0.02 | 0.659 | 0.916 | 199.54 | 26.5 |
| 22.0 | -0.30 | -0.30 | -0.63 | 0.00 | -0.02 | 0.01 | 0.75 | 0.90 | 1.02 | -0.03 | -0.02 | 0.01 | 0.534 | 0.835 | 186.23 | 29.8 |
| 22.5 | -0.04 | -0.18 | -0.53 | -0.01 | -0.04 | -0.01 | 0.73 | 0.79 | 0.77 | -0.03 | -0.01 | -0.01 | 0.528 | 0.727 | 165.69 | 26.3 |
| 23.0 | -0.08 | -0.08 | -0.35 | 0.01 | -0.02 | -0.01 | 0.75 | 0.72 | 0.62 | -0.01 | -0.02 | -0.01 | 0.525 | 0.665 | 154.92 | 24.7 |
| 23.5 | 0.00 | -0.07 | -0.20 | 0.01 | -0.01 | -0.01 | 0.70 | 0.66 | 0.58 | 0.01 | -0.02 | 0.00 | 0.532 | 0.610 | 145.37 | 22.2 |
| 24.0 | -0.02 | -0.02 | -0.08 | 0.00 | 0.03 | -0.01 | 0.60 | 0.60 | 0.52 | 0.00 | -0.01 | -0.01 | 0.520 | 0.555 | 134.94 | 20.7 |
| 24.5 | 0.05 | -0.02 | -0.11 | 0.00 | 0.01 | 0.00 | 0.55 | 0.59 | 0.50 | 0.02 | 0.01 | 0.01 | 0.512 | 0.536 | 133.12 | 20.7 |
| 25.0 | 0.10 | 0.08 | 0.03 | 0.00 | -0.01 | 0.00 | 0.56 | 0.49 | 0.46 | 0.00 | 0.02 | 0.00 | 0.538 | 0.470 | 119.21 | 16.9 |

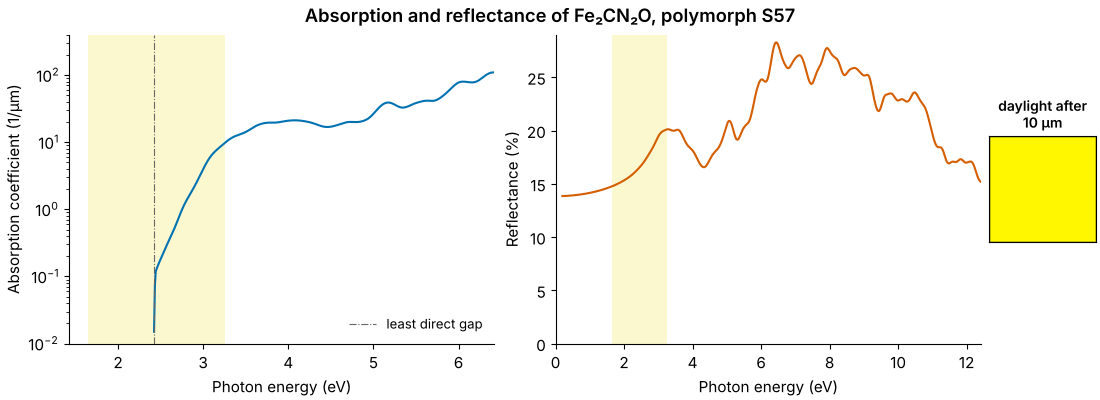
The absorption coefficient of the mean permittivity (left), and the reflectance face on as a mean over polarisations, smoothed by 0.05 eV (middle), moved up by 0.25 eV to HSE06's gap. Yellow marks the visible range. The square is the colour of daylight after 10 µm of the crystal, with no loss to reflection.

Daylight that has passed 10 µm of the crystal has the CIELAB coordinates L* 96, a* -16, b* 125, which is yellow. With no shift it has L* 74, a* 52, b* 125, which is orange. Daylight and the eye are the CIE's standards, D65 and the observer of 1931.

These are the most prominent peaks of the mean ε₂ between bands below 12 eV, after smoothing by 0.1 eV. The shares are those of the transitions within 0.25 eV of each, by the shells on which they start and end.

| Energy (eV) | ε₂ | Largest shares |
| --- | --- | --- |
| 3.78 | 2.51 | Fe d → Fe d 65% and Fe d → C p 8% |
| 6.34 | 7.52 | N p → Fe d 20%, N p → C p 10% and Fe d → C p 9% |

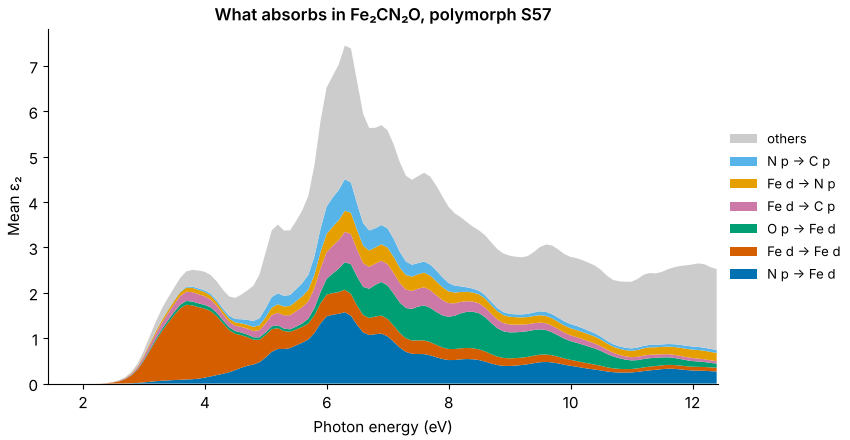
The mean ε₂, moved up by 0.25 eV to HSE06's gap, smoothed by 0.1 eV and split by the shells on which its transitions start and end. The shares are those at the coarser mesh's points, by the states' weights in the atoms' spheres.

#### Energy loss and films

A fast electron loses energy in proportion to −Im(1/ε), which peaks at a plasmon, where ε₁ passes through zero. A peak at which ε₁ stays far from zero comes from transitions between bands, and the main plasmon can lie above the range shown. Local fields, which are left out, move such peaks, and transitions above 30 eV count here only by their static part. The curve is highest near the end of its range, and isn't reliable there, since local fields can damp such a rise strongly and the calculated bands are running out.

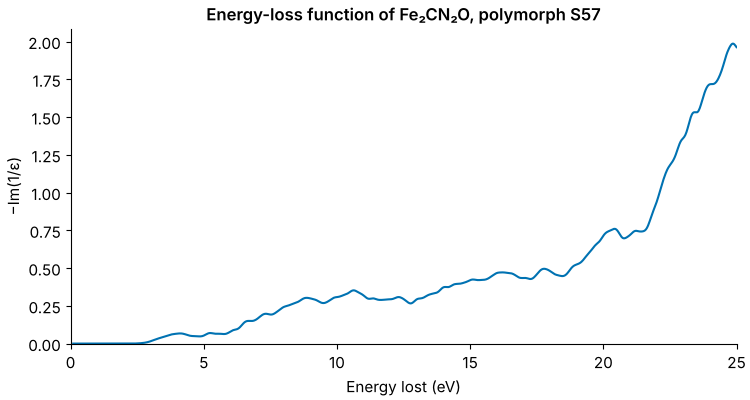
The loss function of the mean permittivity, as fast electrons would see it at small angles, moved up by 0.25 eV to HSE06's gap, smoothed by 0.1 eV.

A free-standing film of thickness d passes the share |(1 − r²) e^(iδ) / (1 − r² e^(2iδ))|² of the light, with r = (√ε − 1)/(√ε + 1) and δ = 2π √ε d/λ. The table gives it in %, for the mean permittivity.

| Wavelength (nm) | 50 nm | 200 nm | 1000 nm |
| --- | --- | --- | --- |
| 193 | 0.3 | 0.0 | 0.0 |
| 248 | 17.8 | 0.3 | 0.0 |
| 355 | 32.6 | 4.0 | 0.0 |
| 405 | 41.1 | 19.2 | 0.3 |
| 486 | 48.9 | 93.0 | 70.1 |
| 589 | 55.1 | 54.2 | 95.7 |
| 656 | 58.9 | 55.6 | 99.4 |
| 1064 | 76.7 | 84.7 | 76.2 |
| 1550 | 87.0 | 57.3 | 89.0 |
| 2500 | 94.5 | 61.5 | 74.9 |

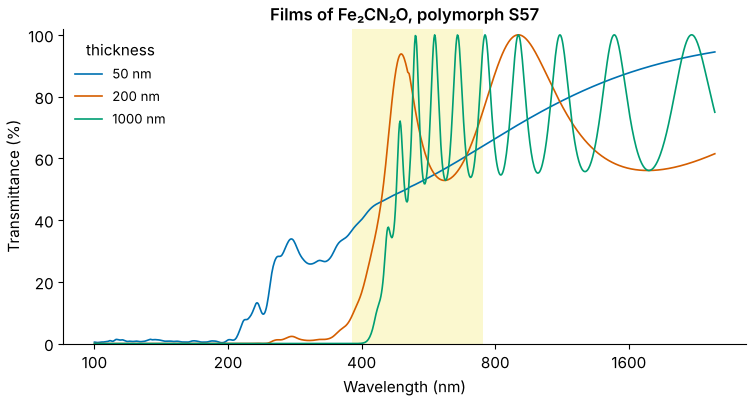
The transmittance of free-standing films of fine grains, with their interference fringes, moved up by 0.25 eV to HSE06's gap. Yellow marks the visible range.

#### Refractive index

Under the gap the principal indices are the roots of the tensor's eigenvalues, and the birefringence is the greatest less the least. The lattice's part, which lowers the index in the infrared, is left out.

| Wavelength (nm) | Least | Middle | Greatest | Mean | Birefringence |
| --- | --- | --- | --- | --- | --- |
| 589 | 2.056 | 2.082 | 2.792 | 2.310 | 0.737 |
| 656 | 2.034 | 2.058 | 2.750 | 2.281 | 0.715 |
| 1064 | 1.991 | 2.010 | 2.659 | 2.220 | 0.669 |
| 1550 | 1.979 | 1.997 | 2.634 | 2.203 | 0.656 |
| 2500 | 1.973 | 1.990 | 2.621 | 2.195 | 0.649 |
| 5000 | 1.970 | 1.987 | 2.615 | 2.191 | 0.646 |

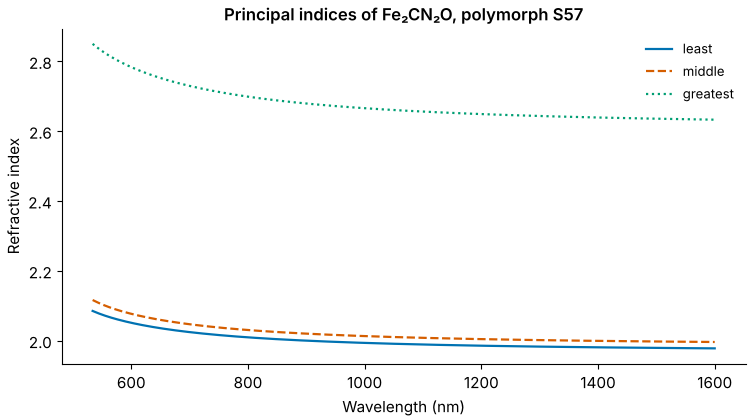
The three principal refractive indices where the crystal doesn't absorb by direct transitions, moved up by 0.25 eV to HSE06's gap. The lattice's part is left out.

Up to 1.82 eV the mean permittivity fits Sellmeier's form n² = 3.1258 + 1.7583 λ²/(λ² − 0.08386), with λ in µm, and misses by 1.5e-04 as a root mean square. From it come the group index, n − λ dn/dλ, and the dispersion of the group velocity, λ³/(2πc²) d²n/dλ². The lattice's part, which turns the dispersion negative in the infrared, is left out.

| Wavelength (nm) | Index | Group index | Dispersion (fs²/mm) |
| --- | --- | --- | --- |
| 1064 | 2.242 | 2.309 | 420 |
| 1550 | 2.224 | 2.254 | 255 |
| 2500 | 2.215 | 2.226 | 148 |

#### As a solar absorber

A film of thickness d with a mirror behind it absorbs the share 1 − exp(−2αd) of each energy in the standard spectrum AM1.5G (ASTM G173, 1000 W/m²), which gives its short-circuit current J. Its dark current is taken as the emission of a perfect absorber with its gap of 2.3449 eV, without spin–orbit coupling, at 300 K: J₀ = 2πq (kT)³ (x² + 2x + 2) exp(−x)/(h³c²) = 9.32e-34 mA/cm², with q the electron's charge and x the gap over kT. So a weak edge lowers the current, and isn't allowed to raise the open-circuit voltage, V = kT ln(J/J₀ + 1)/q. The efficiency is the greatest power on the diode's curve, J × V × the fill factor, over the sunlight's. All the sunlight above the gap would give 8.3 mA/cm² and 15.6%, which is Shockley and Queisser's limit. Defects, reflection and transport are left out.

| Thickness (nm) | J (mA/cm²) | Share of the light above the gap (%) | V (V) | Fill factor | Efficiency (%) |
| --- | --- | --- | --- | --- | --- |
| 50 | 1.57 | 19 | 1.978 | 0.931 | 2.9 |
| 100 | 2.32 | 28 | 1.988 | 0.931 | 4.3 |
| 200 | 3.13 | 38 | 1.996 | 0.931 | 5.8 |
| 500 | 4.28 | 52 | 2.004 | 0.932 | 8.0 |
| 1000 | 5.16 | 62 | 2.009 | 0.932 | 9.7 |
| 2000 | 5.99 | 72 | 2.012 | 0.932 | 11.2 |
| 5000 | 6.78 | 82 | 2.016 | 0.932 | 12.7 |

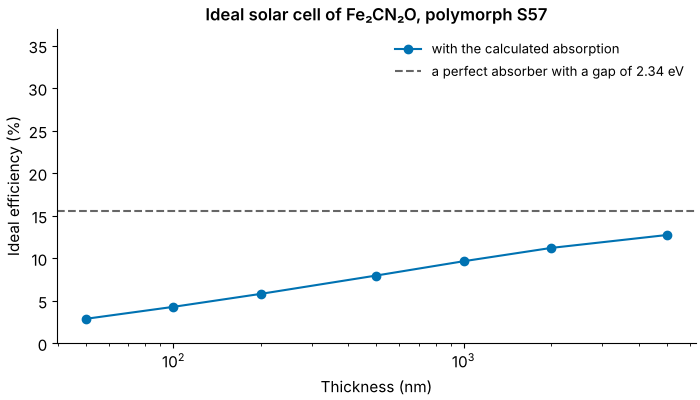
An ideal solar cell's efficiency against the film's thickness, with two passes of the light and a perfect absorber's dark current.

#### Error bars

Each value was found again from the coarser mesh's spectrum, and with the gap raised by its own error bar. Its error bar is the root of the sum of the two changes' squares. That covers the sampling of the Brillouin zone alone. The last column has each value with r²SCAN+rVV10+U's own gap. Neither covers excitons, local fields or the lattice's motion.

|  | Finer mesh | Coarser mesh | Gap raised by its error bar | ± | Shifted by 0.66 eV | With no shift |
| --- | --- | --- | --- | --- | --- | --- |
| Mean electronic permittivity after the shift | 4.884 | 4.927 | 4.880 | 0.043 | 4.671 | 5.024 |
| Least principal permittivity | 3.876 | 3.929 | 3.874 | 0.053 | 3.737 | 3.964 |
| Greatest principal permittivity | 6.830 | 6.863 | 6.824 | 0.033 | 6.476 | 7.073 |
| Mean index at 589 nm | 2.3099 | 2.3225 | 2.3085 | 0.0127 | 2.2318 | – |
| Birefringence at 589 nm without local fields | 0.7367 | 0.7290 | 0.7357 | 0.0077 | 0.6823 | – |
| Energy at which absorption first reaches 1 per µm (eV) | 2.752 | 2.835 | 2.759 | 0.083 | 3.148 | 2.522 |
| Absorption 0.5 eV above the least direct gap (1/µm) | 2.52 | 2.24 | 2.53 | 0.28 | 2.90 | 2.30 |
| Absorption 1 eV above the least direct gap (1/µm) | 12.96 | 12.57 | 12.99 | 0.39 | 14.63 | 11.98 |
| Ideal solar efficiency of a 500 nm film (%) | 7.98 | 7.93 | 7.91 | 0.09 | 3.55 | 11.35 |
| Ideal solar efficiency of a 2 µm film (%) | 11.22 | 11.53 | 11.15 | 0.32 | 5.24 | 15.33 |
| Solar limit of a perfect absorber with the same gap (%) | 15.57 | 15.57 | 15.45 | 0.13 | 7.73 | 20.71 |
| Reflectance at 589 nm (%) | 15.53 | 15.71 | 15.51 | 0.18 | 14.43 | 16.40 |

The error bar of HSE06's gaps is the 0.0064 eV between its two meshes, and covers the mesh alone.

#### Limits

The least gap is 0.08 eV under the least direct one, and absorption between the two, which needs a phonon, a turned spin or both, is left out.

The shift rests on HSE06. Another hybrid can give another gap, which the error bars don't cover.

Local fields differ between the axes, so they can change the birefringence by far more than its error bar here. A self-consistent response to a field includes them, and this spectrum doesn't.

Gaussians at a few k-points give the absorption just above the edge as separate bumps, and what they spill under the least direct gap is cut from ε₂ but kept in ε₁. So the onset and any thin film's efficiency are rough.

Transitions within an open shell (d–d or f–f), which are weak but can set a crystal's colour, aren't described by independent electrons. Nor are the multiplets and the pull of a hole left in such a shell, so an edge that starts on one is rough.

HSE06's gap may not have fully settled, since a run with more cycles gives a slightly different one. The error bars don't cover that.

Further known sources of error: the electrons' incomplete convergence; the limited number of empty bands.

